# Simulated properties of Na8Li7Ga7Cu8Br30, polymorph F1-10

The nominal charges in Na8Li7Ga7Cu8Br30 are Na +1, Li +1, Ga +1, Cu +1 and Br -1. A structure search gave the polymorphs and their orderings their names. Our DFT code, like VASP, is a plane-wave DFT code. These logs supplement a report on the compound, whose other calculations supply the inputs that aren't derived here.

## Charges and bonding of Na8Li7Ga7Cu8Br30 in polymorph F1-10

It is one ordered structure, in space group P1.

Bader's analysis divides space at the surfaces across which the electron density has no gradient, so that each nucleus has a basin. The basins were found in the density of all electrons, rebuilt from the projector-augmented waves, with the weights of Yu and Trinkle in critic2. The smooth valence density was then added up in them, since a grid can't resolve the cusps at the nuclei.

The cell has 60 atoms, and these vectors in Å, which fix the axes x, y and z and all fractional coordinates: a₁ = (10.6742, -0.0319, -0.0654); a₂ = (-4.6427, 11.7031, 0.0881); a₃ = (-1.4919, -6.3452, 11.7996). The density is that of r²SCAN+rVV10 in VASP at 600 eV, on a 2×2×2 mesh of k-points, and is tabulated on a grid of 180×216×240 points.

```
       N       E                     dE             d eps       ncg     rms          rms(c)
DAV:   1    -0.672441632499E+03   -0.67244E+03   -0.11183E+01  5136   0.113E+01    0.665E+00
DAV:   2    -0.672310892732E+03    0.13074E+00   -0.26990E+00  5576   0.147E+01    0.424E+00
DAV:   3    -0.672298381136E+03    0.12512E-01   -0.68550E-01  7112   0.577E+00    0.355E+00
DAV:   4    -0.672317010293E+03   -0.18629E-01   -0.26036E-01  8144   0.146E+00    0.485E+00
DAV:   5    -0.672317357526E+03   -0.34723E-03   -0.39718E-02  8464   0.868E-01    0.621E+00
DAV:   6    -0.672336559401E+03   -0.19202E-01   -0.86065E-02  8056   0.134E+00    0.407E+00
DAV:   7    -0.672332008646E+03    0.45508E-02   -0.11535E-01  8304   0.191E+00    0.245E+00
DAV:   8    -0.672335893359E+03   -0.38847E-02   -0.30036E-02  6672   0.382E-01    0.361E+00
DAV:   9    -0.672333320958E+03    0.25724E-02   -0.10012E-02  7864   0.372E-01    0.331E+00
DAV:  10    -0.672330674809E+03    0.26461E-02   -0.54810E-03  8096   0.448E-01    0.223E+00
DAV:  11    -0.672329135317E+03    0.15395E-02   -0.28215E-03  7696   0.178E-01    0.115E+00
DAV:  12    -0.672328741521E+03    0.39380E-03   -0.48837E-04  7128   0.105E-01    0.982E-01
DAV:  13    -0.672328802987E+03   -0.61466E-04   -0.13877E-04  5672   0.336E-02    0.105E+00
DAV:  14    -0.672328532207E+03    0.27078E-03   -0.66994E-04  6032   0.184E-01    0.754E-01
DAV:  15    -0.672328166915E+03    0.36529E-03   -0.97354E-04  7360   0.868E-02    0.147E-01
DAV:  16    -0.672328248549E+03   -0.81634E-04   -0.12852E-04  5704   0.565E-02    0.228E-01
DAV:  17    -0.672328226113E+03    0.22436E-04   -0.19007E-05  3704   0.222E-02    0.177E-01
DAV:  18    -0.672328234695E+03   -0.85821E-05   -0.25896E-05  3704   0.288E-02
   1 F= -.67232823E+03 E0= -.67232823E+03  d E =-.115516E-19
```

This is critic2's table, with the atoms in order of atomic number. Volumes are in bohr³, each of 0.14818 Å³. The last column has the valence electrons in each basin, and the columns cp, ncp and mult, which label the sites, aren't used. Nor are Pop and Lap, the sums of the whole density and its Laplacian, which the cusps spoil.

```
* Integrated atomic properties
# Integrable properties 1 to 4
# Id   cp   ncp   Name  Z   mult     Volume            Pop             Lap          electrons
  1    1    1      Li   3   --   2.67758427E+01  2.09059716E+00  4.83194985E-02  2.09039720E+00
  2    2    2      Li   3   --   2.71733159E+01  2.09936936E+00  3.89262493E-01  2.09943233E+00
  3    3    3      Li   3   --   2.77890861E+01  2.08782820E+00  2.32101977E-01  2.08757215E+00
  4    4    4      Li   3   --   2.82143963E+01  2.09268763E+00 -2.37502061E+00  2.09272098E+00
  5    5    5      Li   3   --   2.72056429E+01  2.08939296E+00  1.61584411E-01  2.08931487E+00
  6    6    6      Li   3   --   2.79254005E+01  2.09249492E+00 -7.32397236E-02  2.09184351E+00
  7    7    7      Li   3   --   2.69271734E+01  2.08957534E+00  1.12480907E-01  2.08966803E+00
  8    8    8      Na   11  --   6.58815981E+01  1.01384191E+01 -4.84692285E-01  6.12466372E+00
  9    9    9      Na   11  --   6.20133004E+01  1.02204698E+01  2.64270719E-02  6.13910949E+00
  10   10   10     Na   11  --   6.37436031E+01  1.01837523E+01  2.05583519E-01  6.13430326E+00
  11   11   11     Na   11  --   6.42918089E+01  1.01147866E+01  3.35051670E-01  6.13202584E+00
  12   12   12     Na   11  --   6.08808447E+01  1.00798310E+01  1.66314893E+00  6.13996840E+00
  13   13   13     Na   11  --   6.74789012E+01  1.00806418E+01  3.45806971E-01  6.12374888E+00
  14   14   14     Na   11  --   6.66916106E+01  1.00896166E+01 -9.39942739E-01  6.12612265E+00
  15   15   15     Na   11  --   6.33629135E+01  1.00908129E+01  1.97416303E+00  6.13353512E+00
  16   16   16     Cu   29  --   1.04411248E+02  2.80073476E+01  1.81958315E+00  1.04977516E+01
  17   17   17     Cu   29  --   1.05060381E+02  2.83302508E+01  7.38649857E+00  1.05543666E+01
  18   18   18     Cu   29  --   1.04065081E+02  2.79450018E+01 -1.04801117E+00  1.06595974E+01
  19   19   19     Cu   29  --   1.04515083E+02  2.78364924E+01 -1.86693942E+00  1.06239946E+01
  20   20   20     Cu   29  --   1.03978875E+02  2.77000681E+01  1.93537305E+00  1.04763968E+01
  21   21   21     Cu   29  --   1.12822972E+02  2.86684818E+01 -6.39006289E-01  1.09379893E+01
  22   22   22     Cu   29  --   1.03941077E+02  2.76997641E+01  2.34309114E+00  1.04716141E+01
  23   23   23     Cu   29  --   1.05643561E+02  2.77013348E+01  2.32677457E-01  1.04836064E+01
  24   24   24     Ga   31  --   1.31640198E+02  2.93526924E+01 -9.92110552E-02  1.22891676E+01
  25   25   25     Ga   31  --   1.75137269E+02  2.95451388E+01  4.09029942E-01  1.23197713E+01
  26   26   26     Ga   31  --   1.48768014E+02  2.95210896E+01 -1.09213726E-02  1.23480571E+01
  27   27   27     Ga   31  --   1.38133059E+02  3.07703070E+01 -2.34861570E-01  1.23949024E+01
  28   28   28     Ga   31  --   1.26504441E+02  2.93840456E+01  1.90164922E-01  1.22206325E+01
  29   29   29     Ga   31  --   1.62702795E+02  3.54662271E+01  1.31341928E+01  1.23415091E+01
  30   30   30     Ga   31  --   1.07277862E+02  3.01192151E+01  2.70662354E+00  1.21892875E+01
  31   31   31     Br   35  --   2.63225449E+02  3.53603159E+01  1.64188200E+00  7.89010549E+00
  32   32   32     Br   35  --   2.68958321E+02  3.46987758E+01  1.69466238E+00  7.80984359E+00
  33   33   33     Br   35  --   2.67443290E+02  3.48140581E+01 -1.55204288E+00  7.87326897E+00
  34   34   34     Br   35  --   2.32228257E+02  3.43229891E+01 -2.57197125E-01  7.65170064E+00
  35   35   35     Br   35  --   2.36824647E+02  3.44681743E+01 -2.25778057E+00  7.66271046E+00
  36   36   36     Br   35  --   2.44121445E+02  3.52530916E+01  2.17786862E-01  7.72363625E+00
  37   37   37     Br   35  --   2.43898262E+02  3.45813128E+01  1.02269503E+00  7.59600272E+00
  38   38   38     Br   35  --   2.43127784E+02  3.51970177E+01  7.11729618E-01  7.70217741E+00
  39   39   39     Br   35  --   2.35632627E+02  3.55240152E+01 -1.19774435E+00  7.56444572E+00
  40   40   40     Br   35  --   2.70989675E+02  3.67374894E+01 -4.45549348E+00  7.87021182E+00
  41   41   41     Br   35  --   2.65434040E+02  3.57376799E+01 -3.46235980E-01  7.68267724E+00
  42   42   42     Br   35  --   2.79862738E+02  3.46376154E+01 -1.20434063E+00  7.89123444E+00
  43   43   43     Br   35  --   2.50042019E+02  3.51650971E+01  1.05306723E-01  7.77959034E+00
  44   44   44     Br   35  --   2.53831613E+02  3.51642944E+01  1.43855528E+00  7.77476177E+00
  45   45   45     Br   35  --   2.51551949E+02  3.46314429E+01 -1.64564705E-01  7.68502665E+00
  46   46   46     Br   35  --   2.14283775E+02  3.43000901E+01 -8.16098606E+00  7.50082271E+00
  47   47   47     Br   35  --   2.36485825E+02  3.44842272E+01  1.52918498E+00  7.62152728E+00
  48   48   48     Br   35  --   2.31796495E+02  3.51884826E+01  8.43408978E-01  7.64155427E+00
  49   49   49     Br   35  --   2.54317770E+02  3.54996302E+01  2.20938513E+00  7.79841358E+00
  50   50   50     Br   35  --   2.55113364E+02  3.46245232E+01  2.23209491E+00  7.78811077E+00
  51   51   51     Br   35  --   2.55280622E+02  3.64939842E+01 -1.01156523E+00  7.83277489E+00
  52   52   52     Br   35  --   2.49434428E+02  3.53807363E+01 -4.15408036E-01  7.81332046E+00
  53   53   53     Br   35  --   2.52578339E+02  3.70324995E+01  2.07074392E+00  7.78826733E+00
  54   54   54     Br   35  --   2.41091257E+02  3.46234342E+01 -1.84517898E+01  7.70337290E+00
  55   55   55     Br   35  --   2.23415737E+02  3.53666373E+01  8.50076752E-01  7.57108730E+00
  56   56   56     Br   35  --   2.32376610E+02  3.51122317E+01  2.32364108E+00  7.63529334E+00
  57   57   57     Br   35  --   2.00119315E+02  3.46512949E+01 -5.11276842E+00  7.53836376E+00
  58   58   58     Br   35  --   2.51948671E+02  3.59613716E+01 -1.73633208E+00  7.67700349E+00
  59   59   59     Br   35  --   2.48116363E+02  3.46520775E+01 -1.63652730E+00  7.64868931E+00
  60   60   60     Br   35  --   2.60400250E+02  3.47407292E+01  1.19030418E+00  7.78093465E+00
------------------------------------------------------------------------------------------------
  Sum                            9.95488829E+03  1.58809305E+03  6.65689726E-12  4.66000000E+02
```

critic2 took 67.4 s, reading the grids included, with 16 threads (AMD EPYC).

The basins hold 466.000 of the cell's 466 valence electrons, and fill 1475.16 of its 1475.16 Å³. An atom's charge is the valence count that the calculation gives it, less the electrons N in its basin. Its radius is that of a sphere of the basin's volume.

| Site | Atoms | Fractional position | Valence | N | Charge (e) | Volume (Å³) | Radius (Å) |
| --- | --- | --- | --- | --- | --- | --- | --- |
| Na1 | 1 | 0.438 0.436 0.964 | 7 | 6.125 | +0.875 | 9.76 | 1.33 |
| Na2 | 1 | 0.351 0.409 0.251 | 7 | 6.139 | +0.861 | 9.19 | 1.30 |
| Na3 | 1 | 0.779 0.367 0.905 | 7 | 6.134 | +0.866 | 9.45 | 1.31 |
| Na4 | 1 | 0.111 0.044 0.199 | 7 | 6.132 | +0.868 | 9.53 | 1.32 |
| Na5 | 1 | 0.759 0.631 0.428 | 7 | 6.140 | +0.860 | 9.02 | 1.29 |
| Na6 | 1 | 0.253 0.399 0.535 | 7 | 6.124 | +0.876 | 10.00 | 1.34 |
| Na7 | 1 | 0.002 0.010 0.473 | 7 | 6.126 | +0.874 | 9.88 | 1.33 |
| Na8 | 1 | 0.429 0.947 0.128 | 7 | 6.133 | +0.867 | 9.39 | 1.31 |
| Li1 | 1 | 0.820 0.166 0.304 | 3 | 2.090 | +0.910 | 3.97 | 0.98 |
| Li2 | 1 | 0.645 0.743 0.233 | 3 | 2.099 | +0.901 | 4.03 | 0.99 |
| Li3 | 1 | 0.632 0.309 0.136 | 3 | 2.088 | +0.912 | 4.12 | 0.99 |
| Li4 | 1 | 0.160 0.521 0.071 | 3 | 2.093 | +0.907 | 4.18 | 1.00 |
| Li5 | 1 | 0.956 0.222 0.074 | 3 | 2.089 | +0.911 | 4.03 | 0.99 |
| Li6 | 1 | 0.515 0.258 0.387 | 3 | 2.092 | +0.908 | 4.14 | 1.00 |
| Li7 | 1 | 0.049 0.503 0.344 | 3 | 2.090 | +0.910 | 3.99 | 0.98 |
| Ga1 | 1 | 0.703 0.876 0.005 | 13 | 12.289 | +0.711 | 19.51 | 1.67 |
| Ga2 | 1 | 0.225 0.075 0.888 | 13 | 12.320 | +0.680 | 25.95 | 1.84 |
| Ga3 | 1 | 0.911 0.493 0.610 | 13 | 12.348 | +0.652 | 22.05 | 1.74 |
| Ga4 | 1 | 0.678 0.091 0.570 | 13 | 12.395 | +0.605 | 20.47 | 1.70 |
| Ga5 | 1 | 0.065 0.702 0.897 | 13 | 12.221 | +0.779 | 18.75 | 1.65 |
| Ga6 | 1 | 0.290 0.871 0.367 | 13 | 12.341 | +0.659 | 24.11 | 1.79 |
| Ga7 | 1 | 0.665 0.565 0.786 | 13 | 12.189 | +0.811 | 15.90 | 1.56 |
| Cu1 | 1 | 0.511 0.771 0.520 | 11 | 10.498 | +0.502 | 15.47 | 1.55 |
| Cu2 | 1 | 0.584 0.995 0.694 | 11 | 10.554 | +0.446 | 15.57 | 1.55 |
| Cu3 | 1 | 0.678 0.670 0.673 | 11 | 10.660 | +0.340 | 15.42 | 1.54 |
| Cu4 | 1 | 0.468 0.720 0.934 | 11 | 10.624 | +0.376 | 15.49 | 1.55 |
| Cu5 | 1 | 0.966 0.233 0.715 | 11 | 10.476 | +0.524 | 15.41 | 1.54 |
| Cu6 | 1 | 0.887 0.671 0.757 | 11 | 10.938 | +0.062 | 16.72 | 1.59 |
| Cu7 | 1 | 0.351 0.164 0.628 | 11 | 10.472 | +0.528 | 15.40 | 1.54 |
| Cu8 | 1 | 0.112 0.775 0.565 | 11 | 10.484 | +0.516 | 15.65 | 1.55 |
| Br1 | 1 | 0.082 0.289 0.295 | 7 | 7.890 | -0.890 | 39.01 | 2.10 |
| Br2 | 1 | 0.835 0.938 0.231 | 7 | 7.810 | -0.810 | 39.86 | 2.12 |
| Br3 | 1 | 0.606 0.522 0.202 | 7 | 7.873 | -0.873 | 39.63 | 2.12 |
| Br4 | 1 | 0.154 0.603 0.573 | 7 | 7.652 | -0.652 | 34.41 | 2.02 |
| Br5 | 1 | 0.964 0.261 0.550 | 7 | 7.663 | -0.663 | 35.09 | 2.03 |
| Br6 | 1 | 0.710 0.854 0.453 | 7 | 7.724 | -0.724 | 36.17 | 2.05 |
| Br7 | 1 | 0.316 0.812 0.889 | 7 | 7.596 | -0.596 | 36.14 | 2.05 |
| Br8 | 1 | 0.057 0.479 0.868 | 7 | 7.702 | -0.702 | 36.03 | 2.05 |
| Br9 | 1 | 0.827 0.139 0.814 | 7 | 7.564 | -0.564 | 34.92 | 2.03 |
| Br10 | 1 | 0.387 0.176 0.178 | 7 | 7.870 | -0.870 | 40.16 | 2.12 |
| Br11 | 1 | 0.131 0.799 0.112 | 7 | 7.683 | -0.683 | 39.33 | 2.11 |
| Br12 | 1 | 0.935 0.438 0.131 | 7 | 7.891 | -0.891 | 41.47 | 2.15 |
| Br13 | 1 | 0.517 0.486 0.481 | 7 | 7.780 | -0.780 | 37.05 | 2.07 |
| Br14 | 1 | 0.266 0.145 0.439 | 7 | 7.775 | -0.775 | 37.61 | 2.08 |
| Br15 | 1 | 0.016 0.762 0.385 | 7 | 7.685 | -0.685 | 37.28 | 2.07 |
| Br16 | 1 | 0.548 0.794 0.705 | 7 | 7.501 | -0.501 | 31.75 | 1.96 |
| Br17 | 1 | 0.402 0.507 0.777 | 7 | 7.622 | -0.622 | 35.04 | 2.03 |
| Br18 | 1 | 0.163 0.163 0.718 | 7 | 7.642 | -0.642 | 34.35 | 2.02 |
| Br19 | 1 | 0.699 0.108 0.096 | 7 | 7.798 | -0.798 | 37.69 | 2.08 |
| Br20 | 1 | 0.419 0.688 0.099 | 7 | 7.788 | -0.788 | 37.80 | 2.08 |
| Br21 | 1 | 0.193 0.316 0.026 | 7 | 7.833 | -0.833 | 37.83 | 2.08 |
| Br22 | 1 | 0.793 0.398 0.376 | 7 | 7.813 | -0.813 | 36.96 | 2.07 |
| Br23 | 1 | 0.589 0.079 0.361 | 7 | 7.788 | -0.788 | 37.43 | 2.08 |
| Br24 | 1 | 0.313 0.642 0.351 | 7 | 7.703 | -0.703 | 35.73 | 2.04 |
| Br25 | 1 | 0.933 0.805 0.664 | 7 | 7.571 | -0.571 | 33.11 | 1.99 |
| Br26 | 1 | 0.601 0.319 0.684 | 7 | 7.635 | -0.635 | 34.43 | 2.02 |
| Br27 | 1 | 0.351 0.966 0.629 | 7 | 7.538 | -0.538 | 29.65 | 1.92 |
| Br28 | 1 | 0.940 0.977 0.980 | 7 | 7.677 | -0.677 | 37.33 | 2.07 |
| Br29 | 1 | 0.731 0.594 0.980 | 7 | 7.649 | -0.649 | 36.77 | 2.06 |
| Br30 | 1 | 0.512 0.225 0.926 | 7 | 7.781 | -0.781 | 38.59 | 2.10 |

For an error bar the charges were found again in r²SCAN with lighter settings: 500 eV, a 1×1×1 mesh, a grid of 150×180×192 points and no rVV10.

```
* Integrated atomic properties
# Integrable properties 1 to 4
# Id   cp   ncp   Name  Z   mult     Volume            Pop             Lap          electrons
  1    1    1      Li   3   --   2.70199037E+01  2.09142379E+00  1.61877194E-01  2.09108629E+00
  2    2    2      Li   3   --   2.73842059E+01  2.10135016E+00 -1.06665995E+01  2.10006792E+00
  3    3    3      Li   3   --   2.80293473E+01  2.08781951E+00 -6.61373563E-01  2.08805215E+00
  4    4    4      Li   3   --   2.84209043E+01  2.09392779E+00 -4.83767235E+00  2.09336450E+00
  5    5    5      Li   3   --   2.74393902E+01  2.08970346E+00  1.81234410E-01  2.08998289E+00
  6    6    6      Li   3   --   2.81959833E+01  2.09222051E+00  8.03723190E-01  2.09251968E+00
  7    7    7      Li   3   --   2.71306211E+01  2.08968988E+00 -7.92299535E-01  2.08997376E+00
  8    8    8      Na   11  --   6.60334137E+01  1.00574232E+01  8.10495099E-02  6.12375744E+00
  9    9    9      Na   11  --   6.21477134E+01  1.00467733E+01 -1.64585578E+00  6.13879743E+00
  10   10   10     Na   11  --   6.38975122E+01  1.03494947E+01  4.57155769E-01  6.13344730E+00
  11   11   11     Na   11  --   6.44267635E+01  1.00805046E+01 -8.15734077E-01  6.13124073E+00
  12   12   12     Na   11  --   6.10018172E+01  1.00837478E+01  2.22241543E-01  6.13979018E+00
  13   13   13     Na   11  --   6.76300603E+01  1.03251948E+01 -3.41886461E+00  6.12293060E+00
  14   14   14     Na   11  --   6.68761631E+01  1.01683871E+01 -5.67490993E-01  6.12530924E+00
  15   15   15     Na   11  --   6.34819482E+01  1.00356025E+01 -1.04879129E+01  6.13293755E+00
  16   16   16     Cu   29  --   1.04278742E+02  2.85233105E+01  7.43588969E+00  1.04969601E+01
  17   17   17     Cu   29  --   1.04904832E+02  2.74394597E+01 -3.40616695E+00  1.05492470E+01
  18   18   18     Cu   29  --   1.04017801E+02  2.79635112E+01  5.53360913E-01  1.06565316E+01
  19   19   19     Cu   29  --   1.04430201E+02  2.75036143E+01  9.49805486E+00  1.06216073E+01
  20   20   20     Cu   29  --   1.03972759E+02  2.79366038E+01  1.75675145E+00  1.04762667E+01
  21   21   21     Cu   29  --   1.12680207E+02  2.79299075E+01  1.96432330E-01  1.09330503E+01
  22   22   22     Cu   29  --   1.03861508E+02  2.75841945E+01  1.45762981E+00  1.04698587E+01
  23   23   23     Cu   29  --   1.05655565E+02  2.74810686E+01 -1.23672917E+00  1.04815638E+01
  24   24   24     Ga   31  --   1.31648778E+02  2.91375923E+01 -5.13624741E+00  1.22857989E+01
  25   25   25     Ga   31  --   1.75120630E+02  2.93175325E+01 -1.81031662E-01  1.23194109E+01
  26   26   26     Ga   31  --   1.48657256E+02  2.91589172E+01  4.23636619E-01  1.23465341E+01
  27   27   27     Ga   31  --   1.38173272E+02  2.90816261E+01  5.47199571E-01  1.23952735E+01
  28   28   28     Ga   31  --   1.26475033E+02  2.89689601E+01 -7.58954571E-01  1.22205544E+01
  29   29   29     Ga   31  --   1.62699539E+02  2.89336291E+01 -8.22734208E-01  1.23392102E+01
  30   30   30     Ga   31  --   1.07231207E+02  3.10714110E+01 -4.82293623E+00  1.21889812E+01
  31   31   31     Br   35  --   2.63053326E+02  3.44264760E+01  1.46760851E+01  7.89064176E+00
  32   32   32     Br   35  --   2.68669499E+02  3.48759108E+01 -5.23940198E-01  7.80919153E+00
  33   33   33     Br   35  --   2.67178847E+02  4.36743644E+01 -1.63337583E+01  7.87397251E+00
  34   34   34     Br   35  --   2.32199064E+02  3.47760781E+01  3.61903498E+00  7.65236305E+00
  35   35   35     Br   35  --   2.36720456E+02  3.42336922E+01 -5.10144670E-02  7.66320952E+00
  36   36   36     Br   35  --   2.44083677E+02  3.44553730E+01 -2.44357067E+00  7.72360683E+00
  37   37   37     Br   35  --   2.44035458E+02  3.41732980E+01 -9.29963776E-02  7.59927083E+00
  38   38   38     Br   35  --   2.43176013E+02  3.41653325E+01  2.45257421E+00  7.70524243E+00
  39   39   39     Br   35  --   2.35583811E+02  3.78070320E+01 -3.47047598E+00  7.56517426E+00
  40   40   40     Br   35  --   2.70855865E+02  3.46217474E+01 -2.91324225E+00  7.87055405E+00
  41   41   41     Br   35  --   2.65330781E+02  3.42761068E+01 -2.59319092E+00  7.68363243E+00
  42   42   42     Br   35  --   2.79580874E+02  3.52640190E+01  1.89269689E+00  7.89121648E+00
  43   43   43     Br   35  --   2.49870221E+02  3.43639619E+01  1.48953720E+01  7.77949890E+00
  44   44   44     Br   35  --   2.53716666E+02  3.58478232E+01  3.58662781E+00  7.77632699E+00
  45   45   45     Br   35  --   2.51632545E+02  3.47479871E+01  2.38353229E+00  7.68534516E+00
  46   46   46     Br   35  --   2.14372967E+02  3.48246138E+01 -2.38959120E+00  7.50550247E+00
  47   47   47     Br   35  --   2.36514924E+02  3.75587319E+01  1.80001869E+00  7.62273328E+00
  48   48   48     Br   35  --   2.31849534E+02  3.42287283E+01 -1.18712279E+00  7.64382711E+00
  49   49   49     Br   35  --   2.54260941E+02  3.43831963E+01  2.00462453E+00  7.79856686E+00
  50   50   50     Br   35  --   2.54946351E+02  4.05478057E+01 -5.12902135E-02  7.78657586E+00
  51   51   51     Br   35  --   2.55148471E+02  4.55850695E+01 -1.27992994E+00  7.83256158E+00
  52   52   52     Br   35  --   2.49270861E+02  3.44914585E+01  5.46332766E-01  7.81367240E+00
  53   53   53     Br   35  --   2.52388122E+02  3.48739113E+01  6.97499274E-01  7.78836069E+00
  54   54   54     Br   35  --   2.41066381E+02  3.44506552E+01 -2.06428286E+00  7.70468064E+00
  55   55   55     Br   35  --   2.23406909E+02  3.44733756E+01 -6.57339510E-01  7.57231608E+00
  56   56   56     Br   35  --   2.32451448E+02  3.55352614E+01 -2.91809080E+00  7.63685560E+00
  57   57   57     Br   35  --   2.00269089E+02  3.48745736E+01 -1.14167586E-01  7.53924870E+00
  58   58   58     Br   35  --   2.51919001E+02  3.56707223E+01  5.00357604E-02  7.67874804E+00
  59   59   59     Br   35  --   2.48154265E+02  3.64753186E+01  2.12393677E+01  7.64992350E+00
  60   60   60     Br   35  --   2.60258847E+02  3.48029218E+01 -4.27743130E+00  7.78306874E+00
------------------------------------------------------------------------------------------------
  Sum                            9.95488829E+03  1.59831015E+03  1.82875937E-11  4.65999995E+02
```

critic2 took 21.0 s, reading the grids included, with 16 threads (AMD EPYC).

Then they were found with those settings in the hybrid HSE06.

```
       N       E                     dE             d eps       ncg     rms          rms(c)
DAV:   1    -0.223764270838E+03   -0.22376E+03   -0.64126E+00   928   0.234E+01    0.423E+00
DAV:   2    -0.223959292987E+03   -0.19502E+00   -0.28580E+00   592   0.944E+00    0.504E+00
DAV:   3    -0.223934796916E+03    0.24496E-01   -0.29826E-01   832   0.363E+00    0.517E+00
DAV:   4    -0.223935816366E+03   -0.10195E-02   -0.11953E-01   736   0.119E+00    0.438E+00
DAV:   5    -0.223933661705E+03    0.21547E-02   -0.18040E-02   608   0.864E-01    0.339E+00
DAV:   6    -0.223933167647E+03    0.49406E-03   -0.64476E-03   544   0.319E-01    0.269E+00
DAV:   7    -0.223933091170E+03    0.76477E-04   -0.14389E-03   368   0.140E-01    0.217E+00
DAV:   8    -0.223933153032E+03   -0.61862E-04   -0.10434E-03   320   0.113E-01    0.169E+00
DAV:   9    -0.223933267336E+03   -0.11430E-03   -0.70431E-04   304   0.107E-01    0.131E+00
DAV:  10    -0.223933374042E+03   -0.10671E-03   -0.64194E-04   304   0.111E-01    0.101E+00
DAV:  11    -0.223933476545E+03   -0.10250E-03   -0.58873E-04   304   0.854E-02    0.804E-01
DAV:  12    -0.223933562344E+03   -0.85799E-04   -0.46383E-04   304   0.892E-02    0.635E-01
DAV:  13    -0.223933634171E+03   -0.71827E-04   -0.41302E-04   304   0.701E-02    0.516E-01
DAV:  14    -0.223933692259E+03   -0.58088E-04   -0.33087E-04   304   0.683E-02
   1 F= -.22393369E+03 E0= -.22393369E+03  d E =-.939800E-48
```

```
* Integrated atomic properties
# Integrable properties 1 to 4
# Id   cp   ncp   Name  Z   mult     Volume            Pop             Lap          electrons
  1    1    1      Li   3   --   2.74399245E+01  2.09873809E+00  1.91533328E-01  2.09821500E+00
  2    2    2      Li   3   --   2.77578311E+01  2.10757481E+00 -9.89646428E+00  2.10613380E+00
  3    3    3      Li   3   --   2.84814067E+01  2.09479378E+00 -1.38484677E-01  2.09486112E+00
  4    4    4      Li   3   --   2.88745979E+01  2.10079459E+00 -4.62335425E+00  2.10002305E+00
  5    5    5      Li   3   --   2.78840415E+01  2.09701245E+00  1.87422462E-01  2.09709250E+00
  6    6    6      Li   3   --   2.86487380E+01  2.09934476E+00  7.78993162E-01  2.09946615E+00
  7    7    7      Li   3   --   2.75746731E+01  2.09691516E+00 -9.66890440E-01  2.09697903E+00
  8    8    8      Na   11  --   6.63563208E+01  1.00611459E+01 -8.36055552E-02  6.12730630E+00
  9    9    9      Na   11  --   6.24229943E+01  1.00511186E+01 -1.70131855E+00  6.14288419E+00
  10   10   10     Na   11  --   6.41674291E+01  1.03538037E+01  3.12393204E-01  6.13756949E+00
  11   11   11     Na   11  --   6.47020721E+01  1.00845076E+01 -8.40743719E-01  6.13510333E+00
  12   12   12     Na   11  --   6.12989363E+01  1.00881272E+01  3.97805779E-01  6.14400590E+00
  13   13   13     Na   11  --   6.79774720E+01  1.03286298E+01 -3.38586481E+00  6.12622231E+00
  14   14   14     Na   11  --   6.72229981E+01  1.01720515E+01 -5.84931169E-01  6.12880429E+00
  15   15   15     Na   11  --   6.37485551E+01  1.00394852E+01 -1.04600410E+01  6.13675967E+00
  16   16   16     Cu   29  --   1.03087746E+02  2.85348359E+01  7.59564880E+00  1.05084587E+01
  17   17   17     Cu   29  --   1.03683716E+02  2.74497728E+01 -2.23010071E+00  1.05596194E+01
  18   18   18     Cu   29  --   1.03018401E+02  2.79733793E+01  4.44639861E-01  1.06664354E+01
  19   19   19     Cu   29  --   1.03818163E+02  2.75256219E+01  1.13954683E+01  1.06436991E+01
  20   20   20     Cu   29  --   1.03048960E+02  2.79601669E+01  1.62850077E+00  1.04999511E+01
  21   21   21     Cu   29  --   1.12280598E+02  2.79482797E+01  2.57701562E-01  1.09511349E+01
  22   22   22     Cu   29  --   1.02698468E+02  2.76010023E+01  1.40299972E+00  1.04868535E+01
  23   23   23     Cu   29  --   1.04449321E+02  2.74974990E+01 -1.93822244E+00  1.04980803E+01
  24   24   24     Ga   31  --   1.30431396E+02  2.90944141E+01 -4.87990719E+00  1.22440285E+01
  25   25   25     Ga   31  --   1.73834821E+02  2.92806044E+01  1.82698161E-01  1.22841192E+01
  26   26   26     Ga   31  --   1.47065061E+02  2.91085538E+01  3.22878586E-01  1.22977830E+01
  27   27   27     Ga   31  --   1.36239164E+02  2.90132140E+01  5.23453038E-01  1.23282707E+01
  28   28   28     Ga   31  --   1.25649762E+02  2.89375242E+01 -7.90021031E-01  1.21903412E+01
  29   29   29     Ga   31  --   1.61323261E+02  2.88949355E+01 -1.03091033E+00  1.23019558E+01
  30   30   30     Ga   31  --   1.06500156E+02  3.10342261E+01 -4.45414944E+00  1.21529299E+01
  31   31   31     Br   35  --   2.62641464E+02  3.44211525E+01  1.42819925E+01  7.88463598E+00
  32   32   32     Br   35  --   2.68565359E+02  3.48783413E+01 -5.78076807E-01  7.81154510E+00
  33   33   33     Br   35  --   2.66800903E+02  4.36692318E+01 -1.69492946E+01  7.86846585E+00
  34   34   34     Br   35  --   2.32697282E+02  3.47799782E+01  4.39963457E+00  7.65606357E+00
  35   35   35     Br   35  --   2.37478996E+02  3.42427960E+01 -1.62264512E-01  7.67217902E+00
  36   36   36     Br   35  --   2.44477716E+02  3.44562116E+01 -2.54702019E+00  7.72441536E+00
  37   37   37     Br   35  --   2.44970485E+02  3.41823655E+01 -6.47408417E-01  7.60838554E+00
  38   38   38     Br   35  --   2.43695627E+02  3.41714242E+01  2.27699581E+00  7.71111319E+00
  39   39   39     Br   35  --   2.36230181E+02  3.78093738E+01 -3.06315975E+00  7.56734311E+00
  40   40   40     Br   35  --   2.70602925E+02  3.46191057E+01 -2.71199930E+00  7.86782718E+00
  41   41   41     Br   35  --   2.65817704E+02  3.42881620E+01 -2.57779622E+00  7.69573592E+00
  42   42   42     Br   35  --   2.79090782E+02  3.52585869E+01  1.95029880E+00  7.88497563E+00
  43   43   43     Br   35  --   2.50079711E+02  3.43609231E+01  1.41223972E+01  7.77620077E+00
  44   44   44     Br   35  --   2.53817592E+02  3.58466054E+01  3.54490365E+00  7.77462183E+00
  45   45   45     Br   35  --   2.52188387E+02  3.47533064E+01  2.62229999E+00  7.69014995E+00
  46   46   46     Br   35  --   2.15173124E+02  3.48224038E+01 -3.05308918E+00  7.50313988E+00
  47   47   47     Br   35  --   2.37143850E+02  3.75625284E+01  2.09550463E+00  7.62647433E+00
  48   48   48     Br   35  --   2.32606293E+02  3.42326941E+01 -1.38966272E+00  7.64724693E+00
  49   49   49     Br   35  --   2.54322668E+02  3.43855595E+01  1.75058838E+00  7.80096876E+00
  50   50   50     Br   35  --   2.54889214E+02  4.05447775E+01 -6.89412694E-01  7.78317763E+00
  51   51   51     Br   35  --   2.55116674E+02  4.55871554E+01 -1.14239909E+00  7.83413865E+00
  52   52   52     Br   35  --   2.49378155E+02  3.44954131E+01  2.90081393E-01  7.81747043E+00
  53   53   53     Br   35  --   2.52710863E+02  3.48829377E+01  7.34385041E-01  7.79739270E+00
  54   54   54     Br   35  --   2.41606040E+02  3.44551406E+01 -1.56903771E+00  7.70866070E+00
  55   55   55     Br   35  --   2.24324273E+02  3.44739212E+01 -6.47875641E-01  7.57279071E+00
  56   56   56     Br   35  --   2.33370314E+02  3.55462746E+01 -2.45930434E+00  7.64772218E+00
  57   57   57     Br   35  --   2.01420161E+02  3.48776229E+01  1.06935554E-01  7.54178945E+00
  58   58   58     Br   35  --   2.52613032E+02  3.56830956E+01  1.90368075E-01  7.69132784E+00
  59   59   59     Br   35  --   2.48544961E+02  3.64842675E+01  2.00428664E+01  7.65896398E+00
  60   60   60     Br   35  --   2.60826573E+02  3.48099136E+01 -5.83857804E+00  7.78998560E+00
------------------------------------------------------------------------------------------------
  Sum                            9.95488829E+03  1.59830934E+03  1.70352621E-11  4.65999995E+02
```

The error bar is the root of the sum of the squares of the two changes in each element's mean. It covers the settings and the choice between these two functionals, and not the choice of how to divide space.

| Element | First run (e) | Lighter settings (e) | HSE06 (e) | ± |
| --- | --- | --- | --- | --- |
| Na | +0.868 | +0.869 | +0.865 | 0.004 |
| Li | +0.908 | +0.908 | +0.901 | 0.007 |
| Ga | +0.700 | +0.701 | +0.743 | 0.042 |
| Cu | +0.412 | +0.414 | +0.398 | 0.016 |
| Br | -0.717 | -0.718 | -0.720 | 0.003 |

Hirshfeld's rule divides space otherwise. It shares the density at each point among the atoms in proportion to their free, neutral densities, and usually gives smaller charges. Here it was applied to the smooth valence density of the first run.

```
* Integrated atomic properties
# Integrable properties 1 to 4
# Id   cp   ncp   Name  Z   mult     Volume            Pop             Lap          electrons
  1    1    1      Li   3   --   1.04033788E+02  2.91520110E+00  1.71483880E+00  2.88784018E+00
  2    2    2      Li   3   --   1.22032558E+02  2.90388409E+00  1.65955483E+00  2.87534791E+00
  3    3    3      Li   3   --   1.13398329E+02  2.89955133E+00  1.70073795E+00  2.87337523E+00
  4    4    4      Li   3   --   1.18381462E+02  2.89996540E+00  1.67491408E+00  2.87365767E+00
  5    5    5      Li   3   --   1.09782474E+02  2.91081258E+00  1.70856780E+00  2.88449668E+00
  6    6    6      Li   3   --   1.13810121E+02  2.90569198E+00  1.69206490E+00  2.87837036E+00
  7    7    7      Li   3   --   1.04816196E+02  2.91681375E+00  1.73075503E+00  2.88974457E+00
  8    8    8      Na   11  --   1.43242843E+02  1.08515952E+01  1.38662041E+00  6.82369322E+00
  9    9    9      Na   11  --   1.37474859E+02  1.09225155E+01  1.25888038E+00  6.82741824E+00
  10   10   10     Na   11  --   1.45317093E+02  1.09021793E+01  1.36434171E+00  6.83830918E+00
  11   11   11     Na   11  --   1.50539170E+02  1.08214236E+01  1.32605243E+00  6.82489621E+00
  12   12   12     Na   11  --   1.32598003E+02  1.07998198E+01  1.34489591E+00  6.84413500E+00
  13   13   13     Na   11  --   1.55465729E+02  1.07863049E+01  1.41672208E+00  6.81550666E+00
  14   14   14     Na   11  --   1.52075705E+02  1.08002052E+01  1.40794803E+00  6.82232180E+00
  15   15   15     Na   11  --   1.41745881E+02  1.08044765E+01  1.33073998E+00  6.83286710E+00
  16   16   16     Cu   29  --   1.27600595E+02  2.83672862E+01 -1.22223457E-02  1.08526100E+01
  17   17   17     Cu   29  --   1.31004805E+02  2.86425660E+01 -7.49155415E-02  1.08629028E+01
  18   18   18     Cu   29  --   1.21492717E+02  2.81875684E+01 -1.53828153E-01  1.09005710E+01
  19   19   19     Cu   29  --   1.24452077E+02  2.81142565E+01 -2.12809890E-01  1.09002724E+01
  20   20   20     Cu   29  --   1.30124101E+02  2.80669777E+01 -1.28872256E-02  1.08388926E+01
  21   21   21     Cu   29  --   1.18162621E+02  2.87043515E+01 -5.31597368E-01  1.09773635E+01
  22   22   22     Cu   29  --   1.29336003E+02  2.80970420E+01  3.64644155E-02  1.08637297E+01
  23   23   23     Cu   29  --   1.30634406E+02  2.80841502E+01 -2.11754800E-02  1.08618548E+01
  24   24   24     Ga   31  --   1.74009877E+02  2.98952695E+01  1.14844858E+00  1.28196348E+01
  25   25   25     Ga   31  --   2.22862031E+02  2.99985282E+01  1.01325277E+00  1.27656962E+01
  26   26   26     Ga   31  --   1.84378360E+02  2.99958957E+01  1.04060247E+00  1.28132264E+01
  27   27   27     Ga   31  --   1.75288600E+02  3.12270312E+01  1.14600407E+00  1.28409243E+01
  28   28   28     Ga   31  --   1.73523374E+02  3.00128712E+01  1.20245050E+00  1.28356112E+01
  29   29   29     Ga   31  --   2.03318717E+02  3.59107230E+01  9.59434012E-01  1.27780966E+01
  30   30   30     Ga   31  --   1.49424854E+02  3.07955617E+01  1.32698474E+00  1.28492991E+01
  31   31   31     Br   35  --   1.90267107E+02  3.46235467E+01 -1.42831482E+00  7.17328516E+00
  32   32   32     Br   35  --   1.97216809E+02  3.40392701E+01 -1.27240628E+00  7.16737876E+00
  33   33   33     Br   35  --   1.95480740E+02  3.41276385E+01 -1.26202736E+00  7.20669544E+00
  34   34   34     Br   35  --   1.87091858E+02  3.37923564E+01 -8.04495788E-01  7.13275966E+00
  35   35   35     Br   35  --   1.83245560E+02  3.39083452E+01 -9.35729865E-01  7.11415213E+00
  36   36   36     Br   35  --   1.86218583E+02  3.46644630E+01 -9.70560805E-01  7.14902095E+00
  37   37   37     Br   35  --   2.00964690E+02  3.41094383E+01 -6.76743871E-01  7.13335129E+00
  38   38   38     Br   35  --   1.89267991E+02  3.46285460E+01 -1.00294133E+00  7.14662843E+00
  39   39   39     Br   35  --   1.91911540E+02  3.50522150E+01 -5.73401945E-01  7.10207744E+00
  40   40   40     Br   35  --   1.96378848E+02  3.60438887E+01 -1.33184845E+00  7.19417496E+00
  41   41   41     Br   35  --   2.03994562E+02  3.51831844E+01 -1.03781473E+00  7.13898828E+00
  42   42   42     Br   35  --   2.01768297E+02  3.39190961E+01 -1.37724883E+00  7.19338823E+00
  43   43   43     Br   35  --   1.86380075E+02  3.45367429E+01 -1.06142991E+00  7.16572993E+00
  44   44   44     Br   35  --   1.88721908E+02  3.45450692E+01 -1.05172503E+00  7.16844598E+00
  45   45   45     Br   35  --   1.94333336E+02  3.40735725E+01 -8.95644590E-01  7.13803996E+00
  46   46   46     Br   35  --   1.82807665E+02  3.39015239E+01 -2.23090071E-01  7.10918773E+00
  47   47   47     Br   35  --   1.89717431E+02  3.39665741E+01 -7.81037162E-01  7.11403724E+00
  48   48   48     Br   35  --   1.85659969E+02  3.47046042E+01 -6.76439842E-01  7.16561389E+00
  49   49   49     Br   35  --   1.91395921E+02  3.48230045E+01 -1.32096526E+00  7.14079171E+00
  50   50   50     Br   35  --   1.89292569E+02  3.39814622E+01 -1.11025871E+00  7.16244558E+00
  51   51   51     Br   35  --   1.90770992E+02  3.58370159E+01 -1.26023073E+00  7.19345096E+00
  52   52   52     Br   35  --   1.83567670E+02  3.46793704E+01 -1.40962009E+00  7.13019784E+00
  53   53   53     Br   35  --   1.90289169E+02  3.64020575E+01 -1.24676472E+00  7.17499979E+00
  54   54   54     Br   35  --   1.84480842E+02  3.40413110E+01 -9.66818793E-01  7.13407779E+00
  55   55   55     Br   35  --   1.85597100E+02  3.49019300E+01 -5.25924990E-01  7.11495416E+00
  56   56   56     Br   35  --   1.82682108E+02  3.45784495E+01 -8.82305744E-01  7.11136162E+00
  57   57   57     Br   35  --   1.69118573E+02  3.42114765E+01 -4.11786793E-01  7.10597644E+00
  58   58   58     Br   35  --   1.98597160E+02  3.54106953E+01 -1.02259854E+00  7.13845157E+00
  59   59   59     Br   35  --   1.97302510E+02  3.41054492E+01 -9.69193624E-01  7.11355124E+00
  60   60   60     Br   35  --   2.00039360E+02  3.41602361E+01 -1.08247120E+00  7.21412063E+00
------------------------------------------------------------------------------------------------
  Sum                            9.95488829E+03  1.58809305E+03  2.76615397E-10  4.66000000E+02
```

critic2 took 99.0 s, reading the grids included, with 16 threads (AMD EPYC).

| Element | Valence | Mean N | Hirshfeld charge (e) | Bader charge (e) |
| --- | --- | --- | --- | --- |
| Na | 7 | 6.829 | +0.171 | +0.868 |
| Li | 3 | 2.880 | +0.120 | +0.908 |
| Ga | 13 | 12.815 | +0.185 | +0.700 |
| Cu | 11 | 10.882 | +0.118 | +0.412 |
| Br | 7 | 7.148 | -0.148 | -0.717 |

The nominal charges are oxidation states that were assumed with the composition, and not calculated, so they need not be this structure's. Against them the mean Bader charges are Na +0.87 for +1 (87%), Li +0.91 for +1 (91%), Ga +0.70 for +1 (70%), Cu +0.41 for +1 (41%) and Br -0.72 for -1 (72%).

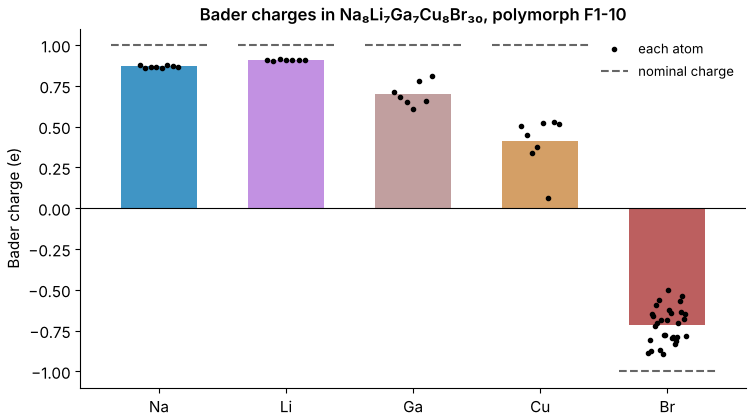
The Bader charge of each atom (dots) and each element's mean (bars), with the assumed nominal charges (dashed).

Neighbours are pairs with no third atom in the sphere that they span, and within 1.2 times either atom's nearest distance, with each distance scaled by the two covalent radii. A contact with under a fifth of the density of the densest one between the same elements is left out, as is one whose line dips twice. Along each pair's straight line the density of all electrons was interpolated, and its least value found. That lies close to the bond critical point of an unbent bond. It is low where closed shells touch, and higher where electrons are shared. Its place divides the distance into two radii.

| Pair | Distance (Å) | In the cell | Least density (e/Å³) | First radius (Å) | Second radius (Å) |
| --- | --- | --- | --- | --- | --- |
| Cu1–Br16 | 2.357 | 1 | 0.475 | 1.06 | 1.30 |
| Cu2–Br27 | 2.382 | 1 | 0.446 | 1.07 | 1.31 |
| Cu5–Br5 | 2.393 | 1 | 0.435 | 1.08 | 1.32 |
| Cu1–Br24 | 2.394 | 1 | 0.435 | 1.08 | 1.32 |
| Cu5–Br9 | 2.396 | 1 | 0.437 | 1.05 | 1.34 |
| Cu3–Br16 | 2.404 | 1 | 0.424 | 1.08 | 1.32 |
| Cu8–Br4 | 2.412 | 1 | 0.416 | 1.09 | 1.33 |
| Cu2–Br9 | 2.421 | 1 | 0.418 | 1.07 | 1.36 |
| Cu6–Br25 | 2.421 | 1 | 0.416 | 1.07 | 1.36 |
| Cu8–Br15 | 2.438 | 1 | 0.401 | 1.10 | 1.34 |
| Cu1–Br6 | 2.443 | 1 | 0.392 | 1.10 | 1.34 |
| Cu4–Br17 | 2.445 | 1 | 0.391 | 1.08 | 1.37 |
| Cu7–Br18 | 2.451 | 1 | 0.386 | 1.10 | 1.35 |
| Cu7–Br26 | 2.452 | 1 | 0.385 | 1.10 | 1.35 |
| Cu4–Br7 | 2.456 | 1 | 0.384 | 1.11 | 1.35 |
| Cu2–Br16 | 2.483 | 1 | 0.364 | 1.12 | 1.37 |
| Cu7–Br14 | 2.485 | 1 | 0.361 | 1.12 | 1.37 |
| Cu4–Br20 | 2.499 | 1 | 0.353 | 1.10 | 1.40 |
| Cu7–Br27 | 2.501 | 1 | 0.351 | 1.10 | 1.40 |
| Cu8–Br25 | 2.509 | 1 | 0.345 | 1.13 | 1.38 |
| Cu3–Br13 | 2.517 | 1 | 0.338 | 1.11 | 1.41 |
| Cu8–Br27 | 2.518 | 1 | 0.335 | 1.13 | 1.38 |
| Cu5–Br18 | 2.570 | 1 | 0.305 | 1.13 | 1.44 |
| Cu3–Br25 | 2.661 | 1 | 0.264 | 1.20 | 1.46 |
| Cu5–Br8 | 2.663 | 1 | 0.251 | 1.20 | 1.46 |
| Ga5–Cu6 | 2.318 | 1 | 0.462 | 1.18 | 1.14 |
| Ga1–Cu4 | 2.319 | 1 | 0.449 | 1.18 | 1.14 |
| Ga7–Cu3 | 2.373 | 1 | 0.416 | 1.21 | 1.16 |
| Ga7–Cu6 | 2.411 | 1 | 0.387 | 1.23 | 1.18 |
| Ga3–Cu6 | 2.463 | 1 | 0.338 | 1.26 | 1.21 |
| Ga4–Cu2 | 2.509 | 1 | 0.314 | 1.28 | 1.23 |
| Ga4–Cu5 | 2.876 | 1 | 0.164 | 1.44 | 1.44 |
| Cu3–Cu6 | 2.377 | 1 | 0.361 | 1.19 | 1.19 |
| Cu1–Cu2 | 2.620 | 1 | 0.223 | 1.31 | 1.31 |
| Ga7–Br29 | 2.462 | 1 | 0.433 | 1.06 | 1.40 |
| Ga1–Br28 | 2.501 | 1 | 0.403 | 1.10 | 1.40 |
| Ga5–Br11 | 2.548 | 1 | 0.366 | 1.12 | 1.43 |
| Ga5–Br7 | 2.555 | 1 | 0.361 | 1.12 | 1.43 |
| Ga7–Br17 | 2.605 | 1 | 0.328 | 1.12 | 1.48 |
| Ga7–Br26 | 2.618 | 1 | 0.316 | 1.13 | 1.49 |
| Ga5–Br8 | 2.646 | 1 | 0.298 | 1.16 | 1.48 |
| Ga3–Br4 | 2.659 | 1 | 0.303 | 1.17 | 1.49 |
| Ga1–Br19 | 2.710 | 1 | 0.263 | 1.19 | 1.52 |
| Ga2–Br30 | 2.788 | 1 | 0.236 | 1.25 | 1.53 |
| Ga4–Br23 | 2.795 | 1 | 0.237 | 1.26 | 1.54 |
| Ga6–Br15 | 2.816 | 1 | 0.225 | 1.27 | 1.55 |
| Ga3–Br22 | 2.827 | 1 | 0.222 | 1.27 | 1.55 |
| Ga1–Br2 | 2.854 | 1 | 0.204 | 1.26 | 1.60 |
| Ga6–Br24 | 2.918 | 1 | 0.188 | 1.31 | 1.60 |
| Ga2–Br18 | 3.028 | 1 | 0.153 | 1.36 | 1.67 |
| Ga2–Br21 | 3.042 | 1 | 0.147 | 1.40 | 1.64 |
| Ga6–Br27 | 3.146 | 1 | 0.126 | 1.45 | 1.70 |
| Ga6–Br11 | 3.259 | 1 | 0.101 | 1.53 | 1.73 |
| Ga6–Br14 | 3.313 | 1 | 0.095 | 1.56 | 1.76 |
| Ga6–Br23 | 3.326 | 1 | 0.096 | 1.60 | 1.73 |
| Li2–Br3 | 2.514 | 1 | 0.111 | 0.83 | 1.68 |
| Li2–Br20 | 2.524 | 1 | 0.110 | 0.81 | 1.72 |
| Li2–Br2 | 2.552 | 1 | 0.102 | 0.82 | 1.74 |
| Li3–Br30 | 2.566 | 1 | 0.101 | 0.82 | 1.74 |
| Li6–Br23 | 2.574 | 1 | 0.098 | 0.82 | 1.75 |
| Li6–Br10 | 2.578 | 1 | 0.099 | 0.82 | 1.75 |
| Li4–Br21 | 2.592 | 1 | 0.093 | 0.83 | 1.76 |
| Li4–Br12 | 2.594 | 1 | 0.095 | 0.83 | 1.76 |
| Li4–Br8 | 2.597 | 1 | 0.092 | 0.83 | 1.77 |
| Li2–Br6 | 2.601 | 1 | 0.091 | 0.83 | 1.77 |
| Li3–Br3 | 2.608 | 1 | 0.088 | 0.83 | 1.77 |
| Li1–Br19 | 2.625 | 1 | 0.088 | 0.84 | 1.78 |
| Li5–Br12 | 2.631 | 1 | 0.089 | 0.84 | 1.79 |
| Li6–Br13 | 2.637 | 1 | 0.085 | 0.84 | 1.79 |
| Li5–Br21 | 2.639 | 1 | 0.082 | 0.84 | 1.79 |
| Li1–Br23 | 2.644 | 1 | 0.083 | 0.85 | 1.80 |
| Li7–Br12 | 2.647 | 1 | 0.082 | 0.85 | 1.80 |
| Li4–Br20 | 2.650 | 1 | 0.081 | 0.85 | 1.80 |
| Li7–Br1 | 2.676 | 1 | 0.076 | 0.86 | 1.82 |
| Li7–Br24 | 2.679 | 1 | 0.076 | 0.86 | 1.82 |
| Li1–Br1 | 2.692 | 1 | 0.073 | 0.86 | 1.83 |
| Li5–Br19 | 2.705 | 1 | 0.071 | 0.87 | 1.84 |
| Li1–Br2 | 2.720 | 1 | 0.070 | 0.87 | 1.85 |
| Li7–Br22 | 2.724 | 1 | 0.068 | 0.87 | 1.85 |
| Li7–Br4 | 2.739 | 1 | 0.068 | 0.88 | 1.86 |
| Li3–Br19 | 2.751 | 1 | 0.061 | 0.88 | 1.87 |
| Li5–Br1 | 2.768 | 1 | 0.061 | 0.89 | 1.88 |
| Li5–Br28 | 2.768 | 1 | 0.063 | 0.89 | 1.88 |
| Li3–Br10 | 2.789 | 1 | 0.058 | 0.89 | 1.90 |
| Li1–Br22 | 2.829 | 1 | 0.053 | 0.91 | 1.92 |
| Li6–Br14 | 2.830 | 1 | 0.053 | 0.91 | 1.92 |
| Li6–Br22 | 2.886 | 1 | 0.047 | 0.92 | 1.96 |
| Li3–Br22 | 3.025 | 1 | 0.034 | 0.97 | 2.06 |
| Li1–Br5 | 3.028 | 1 | 0.033 | 0.97 | 2.06 |
| Li3–Br12 | 3.057 | 1 | 0.033 | 0.98 | 2.08 |
| Na5–Br3 | 2.784 | 1 | 0.107 | 1.11 | 1.67 |
| Na8–Br7 | 2.831 | 1 | 0.098 | 1.13 | 1.70 |
| Na2–Br21 | 2.834 | 1 | 0.097 | 1.13 | 1.70 |
| Na8–Br23 | 2.852 | 1 | 0.090 | 1.14 | 1.71 |
| Na2–Br3 | 2.853 | 1 | 0.093 | 1.14 | 1.71 |
| Na3–Br30 | 2.866 | 1 | 0.087 | 1.15 | 1.72 |
| Na5–Br15 | 2.887 | 1 | 0.083 | 1.15 | 1.73 |
| Na1–Br21 | 2.890 | 1 | 0.083 | 1.16 | 1.73 |
| Na3–Br29 | 2.894 | 1 | 0.084 | 1.13 | 1.77 |
| Na4–Br28 | 2.894 | 1 | 0.085 | 1.13 | 1.77 |
| Na2–Br10 | 2.897 | 1 | 0.083 | 1.16 | 1.74 |
| Na7–Br14 | 2.902 | 1 | 0.082 | 1.13 | 1.77 |
| Na3–Br12 | 2.904 | 1 | 0.081 | 1.16 | 1.74 |
| Na4–Br2 | 2.906 | 1 | 0.081 | 1.16 | 1.74 |
| Na5–Br13 | 2.907 | 1 | 0.081 | 1.16 | 1.74 |
| Na4–Br10 | 2.910 | 1 | 0.081 | 1.13 | 1.78 |
| Na5–Br22 | 2.910 | 1 | 0.080 | 1.16 | 1.75 |
| Na7–Br6 | 2.910 | 1 | 0.078 | 1.16 | 1.75 |
| Na8–Br10 | 2.911 | 1 | 0.080 | 1.14 | 1.78 |
| Na1–Br30 | 2.914 | 1 | 0.083 | 1.14 | 1.78 |
| Na6–Br13 | 2.914 | 1 | 0.080 | 1.14 | 1.78 |
| Na2–Br24 | 2.916 | 1 | 0.078 | 1.17 | 1.75 |
| Na3–Br9 | 2.919 | 1 | 0.081 | 1.14 | 1.78 |
| Na5–Br25 | 2.924 | 1 | 0.080 | 1.14 | 1.78 |
| Na4–Br11 | 2.941 | 1 | 0.075 | 1.15 | 1.79 |
| Na1–Br29 | 2.946 | 1 | 0.076 | 1.15 | 1.80 |
| Na2–Br1 | 2.951 | 1 | 0.073 | 1.15 | 1.80 |
| Na7–Br15 | 2.952 | 1 | 0.075 | 1.15 | 1.80 |
| Na8–Br11 | 2.953 | 1 | 0.075 | 1.15 | 1.80 |
| Na5–Br6 | 2.958 | 1 | 0.072 | 1.15 | 1.80 |
| Na6–Br17 | 2.965 | 1 | 0.070 | 1.16 | 1.81 |
| Na2–Br13 | 2.967 | 1 | 0.070 | 1.16 | 1.81 |
| Na7–Br18 | 2.968 | 1 | 0.073 | 1.16 | 1.81 |
| Na3–Br8 | 2.974 | 1 | 0.072 | 1.16 | 1.81 |
| Na4–Br14 | 2.979 | 1 | 0.067 | 1.19 | 1.79 |
| Na6–Br5 | 2.994 | 1 | 0.066 | 1.17 | 1.83 |
| Na4–Br1 | 2.995 | 1 | 0.066 | 1.17 | 1.83 |
| Na6–Br1 | 3.000 | 1 | 0.066 | 1.17 | 1.83 |
| Na6–Br4 | 3.007 | 1 | 0.061 | 1.20 | 1.80 |
| Na1–Br17 | 3.014 | 1 | 0.064 | 1.18 | 1.84 |
| Na6–Br14 | 3.020 | 1 | 0.064 | 1.18 | 1.84 |
| Na1–Br3 | 3.032 | 1 | 0.061 | 1.18 | 1.85 |
| Na8–Br19 | 3.038 | 1 | 0.060 | 1.18 | 1.85 |
| Na3–Br26 | 3.048 | 1 | 0.060 | 1.19 | 1.86 |
| Na8–Br20 | 3.077 | 1 | 0.057 | 1.20 | 1.88 |
| Na1–Br20 | 3.088 | 1 | 0.055 | 1.20 | 1.88 |
| Na7–Br5 | 3.113 | 1 | 0.051 | 1.21 | 1.90 |
| Na7–Br2 | 3.140 | 1 | 0.048 | 1.22 | 1.92 |
| Na8–Cu4 | 3.237 | 1 | 0.044 | 1.29 | 1.94 |
| Na5–Cu3 | 3.400 | 1 | 0.037 | 1.36 | 2.04 |
| Na5–Cu8 | 3.406 | 1 | 0.041 | 1.33 | 2.08 |
| Na7–Cu7 | 3.419 | 1 | 0.039 | 1.33 | 2.09 |
| Na7–Cu5 | 3.549 | 1 | 0.032 | 1.38 | 2.16 |
| Li7–Cu8 | 3.307 | 1 | 0.033 | 1.06 | 2.25 |
| Na1–Ga2 | 3.875 | 1 | 0.029 | 1.47 | 2.40 |
| Na8–Ga6 | 3.987 | 1 | 0.020 | 1.59 | 2.39 |

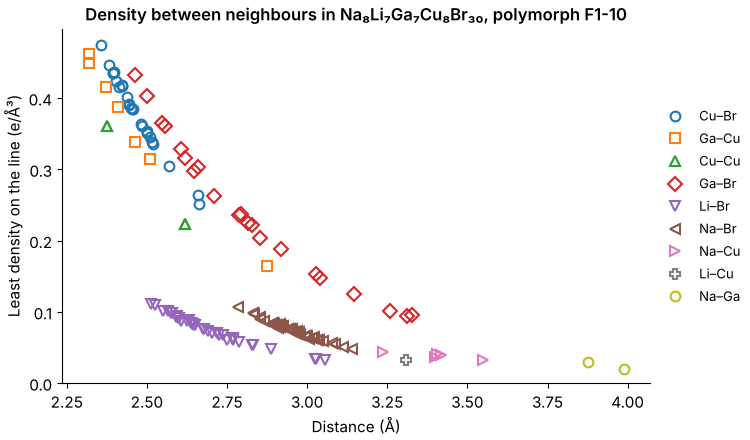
The least electron density on the straight line between each pair of neighbours, against their distance.

This is the density in e/Å³ along the densest contact of each pair of elements, against the share of the way from the first atom to the second.

| Share | Cu–Br, 2.36 Å | Ga–Cu, 2.32 Å | Cu–Cu, 2.38 Å | Ga–Br, 2.46 Å | Li–Br, 2.51 Å | Na–Br, 2.78 Å | Na–Cu, 3.24 Å | Li–Cu, 3.31 Å | Na–Ga, 3.88 Å |
| --- | --- | --- | --- | --- | --- | --- | --- | --- | --- |
| 0.15 | 26.6 | 30.4 | 25.6 | 25.1 | 1.77 | 6.7 | 3.94 | 0.576 | 1.85 |
| 0.20 | 10.2 | 10.3 | 9.81 | 7.89 | 0.556 | 2.24 | 1.1 | 0.134 | 0.414 |
| 0.25 | 3.79 | 3.56 | 3.67 | 2.61 | 0.206 | 0.761 | 0.325 | 0.0472 | 0.108 |
| 0.30 | 1.55 | 1.51 | 1.55 | 1.07 | 0.117 | 0.283 | 0.111 | 0.0331 | 0.042 |
| 0.35 | 0.79 | 0.851 | 0.797 | 0.595 | 0.116 | 0.136 | 0.0538 | 0.0341 | 0.0302 |
| 0.40 | 0.533 | 0.608 | 0.508 | 0.454 | 0.15 | 0.107 | 0.0439 | 0.0397 | 0.0299 |
| 0.45 | 0.475 | 0.503 | 0.391 | 0.436 | 0.211 | 0.131 | 0.0492 | 0.0484 | 0.0325 |
| 0.50 | 0.523 | 0.464 | 0.361 | 0.487 | 0.304 | 0.191 | 0.0623 | 0.0607 | 0.0369 |
| 0.55 | 0.647 | 0.479 | 0.389 | 0.596 | 0.443 | 0.292 | 0.0849 | 0.0798 | 0.0445 |
| 0.60 | 0.842 | 0.584 | 0.501 | 0.775 | 0.65 | 0.453 | 0.125 | 0.114 | 0.0592 |
| 0.65 | 1.12 | 0.886 | 0.786 | 1.03 | 0.938 | 0.7 | 0.198 | 0.178 | 0.0899 |
| 0.70 | 1.54 | 1.72 | 1.53 | 1.41 | 1.34 | 1.06 | 0.369 | 0.328 | 0.155 |
| 0.75 | 2.55 | 4.09 | 3.65 | 2.21 | 2.11 | 1.61 | 0.842 | 0.753 | 0.313 |
| 0.80 | 6.83 | 10.9 | 9.78 | 5.51 | 5.02 | 3.2 | 2.48 | 2.23 | 0.838 |
| 0.85 | 27.1 | 27.5 | 25.5 | 22.4 | 20.4 | 12.6 | 9.13 | 8.37 | 3.52 |

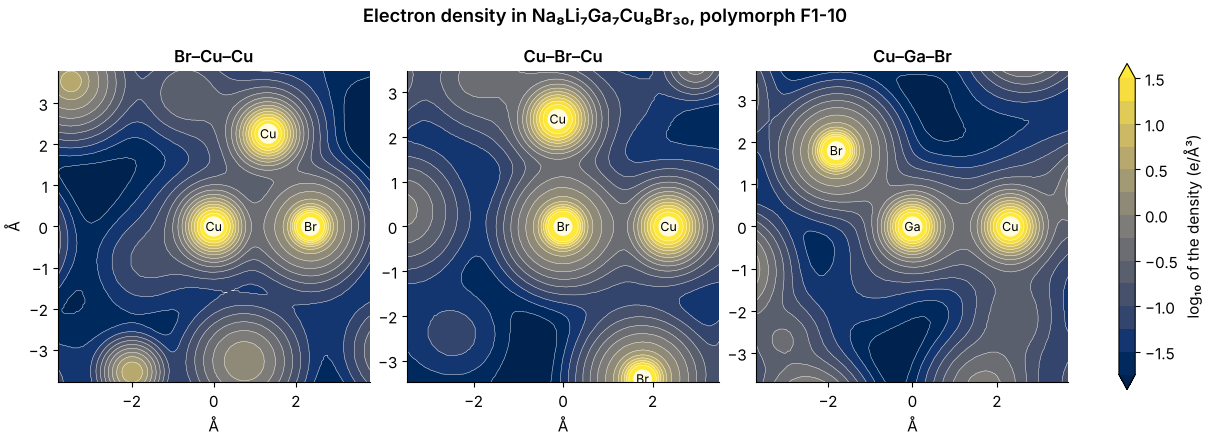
The density of all electrons in planes through Br–Cu–Cu, Cu–Br–Cu and Cu–Ga–Br, with contours a quarter of a decade apart. Atoms within 0.35 Å of a plane are labelled.

The electron localisation function, ELF, is near 1 where electrons pair, 0.5 in a uniform gas, and near 0 between closed shells. It was found from the smooth valence orbitals on a grid of 64×80×84 points, so it is only qualitative near a nucleus, and means nothing inside the cores. These are its values along the same lines.

| Share | Cu–Br | Ga–Cu | Cu–Cu | Ga–Br | Li–Br | Na–Br | Na–Cu | Li–Cu | Na–Ga |
| --- | --- | --- | --- | --- | --- | --- | --- | --- | --- |
| 0.25 | 0.11 | 0.16 | 0.15 | 0.14 | 0.08 | 0.32 | 0.23 | 0.01 | 0.05 |
| 0.30 | 0.15 | 0.25 | 0.21 | 0.18 | 0.00 | 0.13 | 0.04 | 0.01 | 0.01 |
| 0.35 | 0.14 | 0.30 | 0.21 | 0.17 | 0.08 | 0.03 | 0.01 | 0.04 | 0.01 |
| 0.40 | 0.14 | 0.37 | 0.21 | 0.23 | 0.37 | 0.03 | 0.02 | 0.07 | 0.02 |
| 0.45 | 0.28 | 0.48 | 0.24 | 0.43 | 0.69 | 0.23 | 0.05 | 0.09 | 0.03 |
| 0.50 | 0.51 | 0.46 | 0.28 | 0.65 | 0.82 | 0.59 | 0.10 | 0.11 | 0.04 |
| 0.55 | 0.72 | 0.31 | 0.24 | 0.77 | 0.86 | 0.80 | 0.13 | 0.12 | 0.05 |
| 0.60 | 0.82 | 0.21 | 0.21 | 0.83 | 0.87 | 0.85 | 0.16 | 0.13 | 0.08 |
| 0.65 | 0.84 | 0.20 | 0.21 | 0.85 | 0.88 | 0.88 | 0.17 | 0.15 | 0.14 |
| 0.70 | 0.84 | 0.19 | 0.21 | 0.83 | 0.88 | 0.88 | 0.18 | 0.16 | 0.23 |
| 0.75 | 0.80 | 0.13 | 0.15 | 0.80 | 0.85 | 0.87 | 0.22 | 0.20 | 0.20 |

| Pair | Mean ELF where the density is least |
| --- | --- |
| Cu–Br | 0.21 |
| Ga–Cu | 0.37 |
| Cu–Cu | 0.23 |
| Ga–Br | 0.26 |
| Li–Br | 0.02 |
| Na–Br | 0.02 |
| Na–Cu | 0.02 |
| Li–Cu | 0.02 |
| Na–Ga | 0.02 |

Its maxima above 0.6 that lie over 0.45 Å from every nucleus mark bonding pairs, lone pairs, or the closed outer shell of an anion or a cation. One this close to a heavy atom can lie inside its core. In a void with almost no density the function is unreliable. Those over 0.5 Å beyond the nearest atom's covalent radius aren't listed. This is the highest beside each site.

| Nearest site | ELF | Fractional position | Distance (Å) | Next nearest | Its distance (Å) |
| --- | --- | --- | --- | --- | --- |
| Br16 | 0.92 | 0.469 0.750 0.702 | 0.81 | Cu1 | 2.64 |
| Br9 | 0.91 | 0.859 0.088 0.821 | 0.87 | Cu5 | 2.75 |
| Br7 | 0.91 | 0.312 0.800 0.821 | 0.86 | Cu4 | 2.81 |
| Br25 | 0.91 | 0.938 0.875 0.702 | 0.81 | Cu6 | 2.83 |
| Br17 | 0.91 | 0.391 0.462 0.810 | 0.82 | Na1 | 2.27 |
| Br26 | 0.91 | 0.609 0.312 0.619 | 0.87 | Cu7 | 2.75 |
| Br4 | 0.91 | 0.219 0.638 0.631 | 0.82 | Cu8 | 2.74 |
| Br29 | 0.91 | 0.781 0.675 0.024 | 0.86 | Ga7 | 2.84 |
| Br28 | 0.90 | 0.938 0.938 0.917 | 0.80 | Ga1 | 2.87 |
| Br11 | 0.90 | 0.062 0.750 0.119 | 0.81 | Ga5 | 2.82 |
| Br6 | 0.90 | 0.672 0.825 0.381 | 0.87 | Li2 | 1.78 |
| Br24 | 0.90 | 0.234 0.612 0.369 | 0.89 | Li7 | 1.84 |
| Br8 | 0.90 | 0.109 0.488 0.929 | 0.89 | Li4 | 1.76 |
| Br15 | 0.90 | 0.984 0.688 0.333 | 0.82 | Li7 | 2.71 |
| Br20 | 0.90 | 0.500 0.712 0.143 | 0.86 | Li2 | 1.67 |
| Br5 | 0.90 | 0.906 0.212 0.488 | 0.81 | Li1 | 2.30 |
| Br27 | 0.90 | 0.344 0.988 0.690 | 0.79 | Cu2 | 2.52 |
| Br18 | 0.90 | 0.109 0.088 0.690 | 0.81 | Na7 | 2.65 |
| Br2 | 0.90 | 0.906 0.938 0.214 | 0.82 | Na4 | 2.18 |
| Br30 | 0.90 | 0.516 0.162 0.881 | 0.81 | Na3 | 2.90 |
| Br13 | 0.90 | 0.438 0.475 0.500 | 0.89 | Na6 | 2.05 |
| Br23 | 0.90 | 0.562 0.138 0.381 | 0.85 | Li6 | 1.75 |
| Br14 | 0.89 | 0.344 0.175 0.429 | 0.83 | Li6 | 2.01 |
| Br19 | 0.89 | 0.625 0.088 0.048 | 0.85 | Li3 | 2.53 |
| Br21 | 0.89 | 0.234 0.338 0.095 | 0.87 | Na2 | 1.97 |
| Br22 | 0.89 | 0.797 0.325 0.357 | 0.87 | Li1 | 1.97 |
| Br12 | 0.89 | 0.875 0.462 0.131 | 0.81 | Li3 | 2.63 |
| Br3 | 0.89 | 0.641 0.475 0.167 | 0.83 | Li3 | 1.93 |
| Br10 | 0.89 | 0.453 0.212 0.155 | 0.85 | Li3 | 1.95 |
| Br1 | 0.89 | 0.000 0.250 0.298 | 0.85 | Li1 | 1.84 |
| Ga2 | 0.66 | 0.172 0.975 0.905 | 1.29 | Br28 | 2.79 |
| Ga5 | 0.63 | 0.000 0.762 0.881 | 1.26 | Cu6 | 1.61 |
| Ga1 | 0.62 | 0.625 0.775 0.917 | 1.24 | Cu4 | 1.64 |

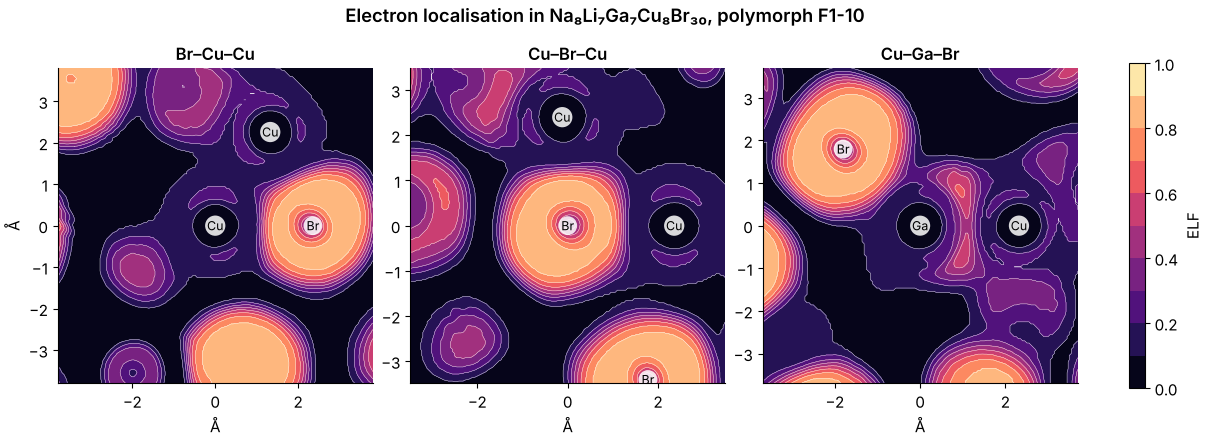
The electron localisation function of the valence electrons in planes through Br–Cu–Cu, Cu–Br–Cu and Cu–Ga–Br. Atoms within 0.35 Å of a plane are labelled, and values inside their cores mean nothing. Any specks or ragged edges where the density is low are numerical noise.

VASP averages an electron's electrostatic energy in the smooth density over a small sphere round each nucleus. Between atoms of one element, a lower energy tends to bind the core electrons more tightly. It isn't a core level, which also feels exchange and correlation, and the true shape of the atom's own shells inside its sphere. So calculated core levels can split by more or less. These are VASP's values in eV, with the atoms in order of atomic number.

```
 average (electrostatic) potential at core
       1 -44.4585       2 -44.1816       3 -44.3866       4 -44.3886       5 -44.3560
       6 -44.4616       7 -44.4332       8 -52.1484       9 -51.9583      10 -52.0676
      11 -52.1519      12 -52.1407      13 -52.4568      14 -52.4823      15 -52.1316
      16 -61.8804      17 -62.2679      18 -62.1788      19 -61.8509      20 -62.0450
      21 -62.7010      22 -61.4656      23 -61.5643      24-119.1641      25-119.0176
      26-119.2544      27-119.2279      28-119.2429      29-119.1168      30-119.4629
      31 -68.3974      32 -68.4886      33 -68.0984      34 -68.7858      35 -69.0972
      36 -68.8152      37 -68.6738      38 -68.7046      39 -68.9020      40 -68.2384
      41 -68.6096      42 -68.1098      43 -68.6639      44 -68.6420      45 -68.6682
      46 -68.9901      47 -68.9439      48 -68.6140      49 -68.5043      50 -68.5286
      51 -68.2366      52 -68.6080      53 -68.5135      54 -68.6733      55 -69.0297
      56 -68.9634      57 -69.1992      58 -68.5894      59 -68.5924      60 -68.0731
```

| Site | Energy at the core (eV) | Below the element's mean (eV) | Madelung potential of the Bader charges (V) | Of the nominal charges (V) |
| --- | --- | --- | --- | --- |
| Na1 | -52.148 | -0.04 | -7.41 | -9.61 |
| Na2 | -51.958 | -0.23 | -7.20 | -9.37 |
| Na3 | -52.068 | -0.12 | -6.76 | -8.76 |
| Na4 | -52.152 | -0.04 | -7.18 | -9.54 |
| Na5 | -52.141 | -0.05 | -6.65 | -7.35 |
| Na6 | -52.457 | +0.26 | -7.13 | -8.90 |
| Na7 | -52.482 | +0.29 | -6.80 | -8.61 |
| Na8 | -52.132 | -0.06 | -6.72 | -8.51 |
| Li1 | -44.459 | +0.08 | -8.01 | -10.17 |
| Li2 | -44.182 | -0.20 | -8.33 | -10.39 |
| Li3 | -44.387 | +0.01 | -8.80 | -11.18 |
| Li4 | -44.389 | +0.01 | -8.33 | -10.83 |
| Li5 | -44.356 | -0.02 | -8.41 | -10.97 |
| Li6 | -44.462 | +0.08 | -7.43 | -8.66 |
| Li7 | -44.433 | +0.05 | -8.06 | -10.09 |
| Ga1 | -119.164 | -0.05 | -5.05 | -6.17 |
| Ga2 | -119.018 | -0.19 | -6.52 | -9.23 |
| Ga3 | -119.254 | +0.04 | -3.71 | -3.27 |
| Ga4 | -119.228 | +0.02 | -3.57 | -4.56 |
| Ga5 | -119.243 | +0.03 | -5.49 | -5.20 |
| Ga6 | -119.117 | -0.10 | -5.12 | -7.77 |
| Ga7 | -119.463 | +0.25 | -4.34 | -2.20 |
| Cu1 | -61.880 | -0.11 | -4.83 | -7.40 |
| Cu2 | -62.268 | +0.27 | -3.82 | -6.86 |
| Cu3 | -62.179 | +0.18 | -1.54 | -2.28 |
| Cu4 | -61.851 | -0.14 | -3.03 | -7.05 |
| Cu5 | -62.045 | +0.05 | -5.28 | -9.20 |
| Cu6 | -62.701 | +0.71 | +3.29 | +1.98 |
| Cu7 | -61.466 | -0.53 | -5.63 | -9.70 |
| Cu8 | -61.564 | -0.43 | -5.29 | -8.90 |
| Br1 | -68.397 | -0.23 | +8.13 | +7.80 |
| Br2 | -68.489 | -0.14 | +7.06 | +7.60 |
| Br3 | -68.098 | -0.53 | +7.45 | +7.35 |
| Br4 | -68.786 | +0.15 | +5.35 | +8.65 |
| Br5 | -69.097 | +0.47 | +6.01 | +8.87 |
| Br6 | -68.815 | +0.18 | +6.70 | +9.71 |
| Br7 | -68.674 | +0.04 | +4.46 | +8.08 |
| Br8 | -68.705 | +0.07 | +6.09 | +8.47 |
| Br9 | -68.902 | +0.27 | +4.57 | +8.42 |
| Br10 | -68.238 | -0.39 | +7.64 | +7.78 |
| Br11 | -68.610 | -0.02 | +5.52 | +7.01 |
| Br12 | -68.110 | -0.52 | +7.41 | +6.66 |
| Br13 | -68.664 | +0.03 | +7.55 | +10.78 |
| Br14 | -68.642 | +0.01 | +7.04 | +8.63 |
| Br15 | -68.668 | +0.04 | +5.54 | +7.59 |
| Br16 | -68.990 | +0.36 | +3.72 | +9.92 |
| Br17 | -68.944 | +0.31 | +5.32 | +8.82 |
| Br18 | -68.614 | -0.02 | +4.45 | +7.15 |
| Br19 | -68.504 | -0.13 | +6.93 | +7.54 |
| Br20 | -68.529 | -0.10 | +7.06 | +8.55 |
| Br21 | -68.237 | -0.40 | +6.71 | +6.76 |
| Br22 | -68.608 | -0.02 | +7.71 | +9.06 |
| Br23 | -68.513 | -0.12 | +7.42 | +9.07 |
| Br24 | -68.673 | +0.04 | +6.04 | +8.31 |
| Br25 | -69.030 | +0.40 | +4.95 | +11.68 |
| Br26 | -68.963 | +0.33 | +6.49 | +10.68 |
| Br27 | -69.199 | +0.57 | +4.42 | +9.55 |
| Br28 | -68.589 | -0.04 | +5.59 | +8.31 |
| Br29 | -68.592 | -0.04 | +5.91 | +8.41 |
| Br30 | -68.073 | -0.56 | +5.71 | +6.56 |

The Madelung potentials are Ewald sums over point charges at the other nuclei. A higher one binds electrons more tightly, but it leaves out the atom's own charge and the shapes of its neighbours, so it need not follow small shifts. Their energy, E = ½ Σ qV, is -2.29 eV per atom with the Bader charges and -4.04 with the nominal ones.

## Optical properties of Na8Li7Ga7Cu8Br30 in polymorph F1-10

It is one ordered structure, in space group P1.

#### Set-up

The cell has 60 atoms, and these vectors in Å, which fix the axes x, y and z and all fractional coordinates: a₁ = (10.6742, -0.0319, -0.0654); a₂ = (-4.6427, 11.7031, 0.0881); a₃ = (-1.4919, -6.3452, 11.7996). The ground state is that of r²SCAN+rVV10 in VASP, at 600 eV on a 2×2×2 mesh, with 466 valence electrons.

```
       N       E                     dE             d eps       ncg     rms          rms(c)
DAV:   1    -0.672441632500E+03   -0.67244E+03   -0.11183E+01  5136   0.113E+01    0.665E+00
DAV:   2    -0.672310892731E+03    0.13074E+00   -0.26990E+00  5576   0.147E+01    0.424E+00
DAV:   3    -0.672298381136E+03    0.12512E-01   -0.68550E-01  7112   0.577E+00    0.355E+00
DAV:   4    -0.672317010293E+03   -0.18629E-01   -0.26036E-01  8144   0.146E+00    0.485E+00
DAV:   5    -0.672317357525E+03   -0.34723E-03   -0.39718E-02  8464   0.868E-01    0.621E+00
DAV:   6    -0.672336559399E+03   -0.19202E-01   -0.86065E-02  8056   0.134E+00    0.407E+00
DAV:   7    -0.672332008646E+03    0.45508E-02   -0.11535E-01  8304   0.191E+00    0.245E+00
DAV:   8    -0.672335893358E+03   -0.38847E-02   -0.30036E-02  6672   0.382E-01    0.361E+00
DAV:   9    -0.672333320957E+03    0.25724E-02   -0.10012E-02  7864   0.372E-01    0.331E+00
DAV:  10    -0.672330674810E+03    0.26461E-02   -0.54810E-03  8096   0.448E-01    0.223E+00
DAV:  11    -0.672329135319E+03    0.15395E-02   -0.28215E-03  7696   0.178E-01    0.115E+00
DAV:  12    -0.672328741526E+03    0.39379E-03   -0.48837E-04  7128   0.105E-01    0.982E-01
DAV:  13    -0.672328802993E+03   -0.61467E-04   -0.13877E-04  5672   0.336E-02    0.105E+00
DAV:  14    -0.672328532205E+03    0.27079E-03   -0.66995E-04  6032   0.184E-01    0.754E-01
DAV:  15    -0.672328166913E+03    0.36529E-03   -0.97355E-04  7360   0.868E-02    0.146E-01
DAV:  16    -0.672328248546E+03   -0.81633E-04   -0.12852E-04  5704   0.565E-02    0.228E-01
DAV:  17    -0.672328226112E+03    0.22435E-04   -0.19007E-05  3704   0.222E-02    0.177E-01
DAV:  18    -0.672328234693E+03   -0.85812E-05   -0.25897E-05  3704   0.288E-02
   1 F= -.67232823E+03 E0= -.67232823E+03  d E =-.115516E-19
```

Its density was then held while many empty bands were found on other meshes. ε₂ is the sum of the squared dipoles of all the vertical transitions at each energy, broadened by Gaussians of 0.1 eV, since tetrahedra need too much memory in so large a cell. This treats electrons and holes as independent, so it has no excitons, no local fields and no transitions that need a phonon. These are the optical run's main settings.

```
ENCUT = 600
NBANDS = 637
ISMEAR = 0
SIGMA = 0.1
METAGGA = R2SCAN
LUSE_VDW = True
BPARAM = 11.95
CPARAM = 0.0093
ICHARG = 11
LOPTICS = True
OMEGAMAX = 120
NEDOS = 12001
CSHIFT = 1e-06
```

#### Convergence

On the 2×2×1 mesh VASP's real part begins with the static tensor:

```
  frequency dependent      REAL DIELECTRIC FUNCTION (independent particle, no local field effects) density-density
     E(ev)        X           Y           Z
    0.000000    4.616041    4.523677    4.443100
```

On the 3×3×2 mesh VASP's real part begins with the static tensor:

```
  frequency dependent      REAL DIELECTRIC FUNCTION (independent particle, no local field effects) density-density
     E(ev)        X           Y           Z
    0.000000    4.614298    4.542534    4.512655
```

| Mesh | Distinct points | Bands | Complete to (eV) | Least direct gap (eV) | ε₁(0) along x | Along y | Along z | Mean |
| --- | --- | --- | --- | --- | --- | --- | --- | --- |
| 2×2×1 | 4 | 640 | 22.67 | 1.948 | 4.615 | 4.523 | 4.442 | 4.527 |
| 3×3×2 | 10 | 640 | 22.52 | 1.919 | 4.613 | 4.542 | 4.512 | 4.556 |

A run is complete up to its top band's lowest level, measured from the valence top. VASP rounds the number of bands up to suit its processors, so two meshes can have unlike numbers. The finer mesh is the one used from here on. As a check, the static limit was also summed directly from the dipoles at the mesh's points, as ε = 1 + (8π e²/V) Σ w r²/ΔE, where r² is the squared dipole as a mean over x, y and z, with e² = 14.400 eV Å, V = 1475.16 Å³ and w each point's weight with its spins. That gives 4.556, against 4.556 from VASP. Up to 20 eV, where both runs are complete, this sum is 4.478 on the coarser mesh and 4.506 on the finer. The table shows how this sum and the oscillator strengths build up with the transitions' energy.

| Up to (eV) | ε₁(0) so far | Electrons' worth of strength |
| --- | --- | --- |
| 2 | 1.010 | 0.04 |
| 3 | 1.313 | 2.21 |
| 4 | 1.750 | 7.80 |
| 5 | 2.100 | 15.37 |
| 6 | 2.509 | 28.70 |
| 7 | 2.887 | 45.67 |
| 8 | 3.205 | 64.88 |
| 9 | 3.527 | 89.75 |
| 10 | 3.813 | 117.31 |
| 12 | 4.177 | 163.36 |
| 14 | 4.333 | 191.18 |
| 16 | 4.416 | 210.86 |
| 18 | 4.469 | 227.32 |
| 20 | 4.506 | 241.52 |
| 22 | 4.528 | 251.86 |
| 24 | 4.541 | 259.15 |
| 26 | 4.547 | 262.93 |
| 28 | 4.549 | 263.98 |
| 30 | 4.549 | 264.78 |
| all | 4.556 | 276.18 |

A complete set of bands would give about the cell's 466 electrons, so 190 are missing, all in transitions above 22.52 eV. One electron's strength at the energy ΔE adds (4π e² ħ²/mV)/ΔE² = 0.93 eV²/ΔE² to the static permittivity. So the permittivity here is too low, by at most 190 × 0.93/22.52² = 0.35, and by less as far as those transitions lie higher.

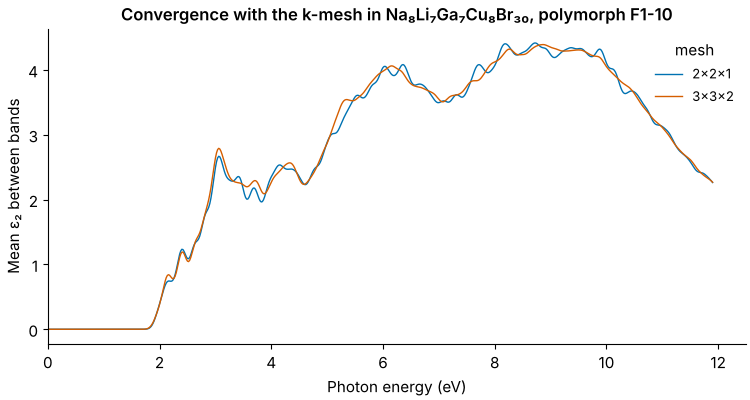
The mean ε₂ of transitions between bands on each k-mesh, as calculated, with no shift and no further smoothing.

#### The gap

The band edges were sought on the finer mesh and in a further run at the held density, at Γ and at the band edges' own points. These are VASP's levels in eV round the gap, where the edges and the least direct gap lie.

```
 k-point     2 :      -0.3333    0.3333    0.0000
  band No.  band energies     occupation
    232       1.4159      2.00000
    233       1.5777      2.00000
    234       3.5440      0.00000
    235       3.8934      0.00000
 k-point     1 :       0.0000    0.3333    0.5000
  band No.  band energies     occupation
    232       1.4444      2.00000
    233       1.5714      2.00000
    234       3.4899      0.00000
    235       3.8555      0.00000
```

So r²SCAN+rVV10 has the valence top at (-0.333, 0.333, 0) and the conduction bottom at (0, 0.333, 0.5), and its gap is 3.4899 − 1.5777 = 1.912 eV. The least direct gap is 1.919 eV, at (0, 0.333, 0.5).

A semilocal functional tends to make gaps too narrow, so the levels were calculated again in the hybrid HSE06. A gap needs fewer k-points than a spectrum does. It was run at 500 eV on a 2×2×1 mesh, with the band edges' own points added at no weight where the mesh lacks them. r²SCAN was run first with the same settings and no rVV10, to give the starting orbitals and a gap to compare with.

```
 k-point     4 :       0.5000    0.5000    0.0000
  band No.  band energies     occupation
    232       1.4368      2.00000
    233       1.6087      2.00000
    234       3.5633      0.00000
    235       3.9316      0.00000
 k-point     6 :       0.0000    0.3333    0.5000
  band No.  band energies     occupation
    232       1.4664      2.00000
    233       1.5951      2.00000
    234       3.5216      0.00000
    235       3.8820      0.00000
```

Its gap is 3.5216 − 1.6087 = 1.913 eV, and its least direct gap among these few points 1.927 eV. The hybrid then took these settings and cycles.

```
ENCUT = 500
NBANDS = 256
GGA = PE
LHFCALC = True
HFSCREEN = 0.20787
PRECFOCK = Fast
```

```
       N       E                     dE             d eps       ncg     rms          rms(c)
DAV:   1    -0.223608528889E+03   -0.22361E+03   -0.63962E+00  5456   0.234E+01    0.424E+00
DAV:   2    -0.223805733763E+03   -0.19720E+00   -0.28997E+00  3472   0.947E+00    0.505E+00
DAV:   3    -0.223782426862E+03    0.23307E-01   -0.31292E-01  5072   0.371E+00    0.518E+00
DAV:   4    -0.223783169361E+03   -0.74250E-03   -0.11567E-01  4256   0.119E+00    0.434E+00
DAV:   5    -0.223780938869E+03    0.22305E-02   -0.18105E-02  3568   0.844E-01    0.339E+00
DAV:   6    -0.223780428146E+03    0.51072E-03   -0.64836E-03  3200   0.317E-01    0.270E+00
DAV:   7    -0.223780348527E+03    0.79618E-04   -0.14522E-03  2128   0.150E-01
   1 F= -.22378035E+03 E0= -.22378035E+03  d E =-.183606E-34
```

These are its levels at every point that was run.

```
 k-point     1 :       0.0000    0.0000    0.0000
  band No.  band energies     occupation
    232       0.7390      2.00000
    233       0.8891      2.00000
    234       3.8158      0.00000
    235       4.0951      0.00000
 k-point     2 :       0.5000    0.0000    0.0000
  band No.  band energies     occupation
    232       0.6534      2.00000
    233       0.9076      2.00000
    234       3.8272      0.00000
    235       4.0781      0.00000
 k-point     3 :       0.0000    0.5000    0.0000
  band No.  band energies     occupation
    232       0.7946      2.00000
    233       0.9057      2.00000
    234       3.7791      0.00000
    235       4.0323      0.00000
 k-point     4 :       0.5000    0.5000    0.0000
  band No.  band energies     occupation
    232       0.7445      2.00000
    233       0.8882      2.00000
    234       3.7642      0.00000
    235       4.1801      0.00000
 k-point     5 :      -0.3333    0.3333    0.0000
  band No.  band energies     occupation
    232       0.7412      2.00000
    233       0.8897      2.00000
    234       3.7770      0.00000
    235       4.1662      0.00000
 k-point     6 :       0.0000    0.3333    0.5000
  band No.  band energies     occupation
    232       0.7990      2.00000
    233       0.9008      2.00000
    234       3.7230      0.00000
    235       4.1328      0.00000
```

The valence top lies at (0.5, 0, 0) and the conduction bottom at (0, 0.333, 0.5), so the gap is 3.7230 − 0.9076 = 2.815 eV. Among these points the least direct gap is 2.822 eV, at (0, 0.333, 0.5). At the same settings the hybrid thus changes the gap by +0.902 eV. Those settings, with no rVV10, a lower cutoff and fewer points, take the gap from r²SCAN+rVV10's 1.912 to 1.913 eV, which no error bar here covers. Against the gap of the spectrum's own bands, HSE06's lies 2.8154 − 1.9122 = 0.9032 eV higher. Moving all their empty levels up by that puts their least direct gap at 1.919 + 0.903 = 2.82 eV.

For an error bar both were run again on a 1×1×1 mesh. First r²SCAN, then HSE06:

```
 k-point     2 :      -0.3333    0.3333    0.0000
  band No.  band energies     occupation
    232       1.4382      2.00000
    233       1.5992      2.00000
    234       3.5781      0.00000
    235       3.9189      0.00000
 k-point     3 :       0.0000    0.3333    0.5000
  band No.  band energies     occupation
    232       1.4653      2.00000
    233       1.5934      2.00000
    234       3.5242      0.00000
    235       3.8829      0.00000
```

```
 k-point     3 :       0.0000    0.3333    0.5000
  band No.  band energies     occupation
    232       0.7970      2.00000
    233       0.8959      2.00000
    234       3.7257      0.00000
    235       4.1369      0.00000
```

Here the gaps are 3.5242 − 1.5992 = 1.925 eV and 3.7257 − 0.8959 = 2.830 eV, so the hybrid's change is +0.905 eV. HSE06's gaps on the two meshes differ by |2.8154 − 2.8298| = 0.0144 eV.

Heavy atoms' orbitals make up part of the band edges, so r²SCAN was also run with spinors and spin–orbit coupling, self-consistently on a 2×1×1 mesh with the band edges' own points added. These are the edges without the coupling, and then with it, where each level holds one electron.

```
 k-point     3 :      -0.3333    0.3333    0.0000
  band No.  band energies     occupation
    232       1.4374      2.00000
    233       1.5987      2.00000
    234       3.5754      0.00000
    235       3.9177      0.00000
 k-point     4 :       0.0000    0.3333    0.5000
  band No.  band energies     occupation
    232       1.4660      2.00000
    233       1.5912      2.00000
    234       3.5215      0.00000
    235       3.8824      0.00000
```

```
 k-point     3 :      -0.3333    0.3333    0.0000
  band No.  band energies     occupation
    463       1.4439      1.00000
    464       1.4573      1.00000
    465       1.6089      1.00000
    466       1.6141      1.00000
    467       3.5758      0.00000
    468       3.5779      0.00000
    469       3.9147      0.00000
    470       3.9230      0.00000
 k-point     4 :       0.0000    0.3333    0.5000
  band No.  band energies     occupation
    463       1.4725      1.00000
    464       1.4871      1.00000
    465       1.6024      1.00000
    466       1.6053      1.00000
    467       3.5196      0.00000
    468       3.5263      0.00000
    469       3.8815      0.00000
    470       3.8855      0.00000
```

The gap goes from 3.5215 − 1.5987 = 1.923 eV to 3.5196 − 1.6141 = 1.905 eV, a change of -0.017 eV. Added to HSE06's gap, that gives 2.80 eV. The spectrum below leaves the coupling out.

#### Which transitions are allowed

A transition's oscillator strength along an axis is f = ΔE |r|² / (ħ²/2m), with r the dipole between its two states, read from VASP's file WAVEDER. It is added up over degenerate levels, for one spin. ħ²/2m is 3.810 eV Å². Here and below, physical constants are CODATA's. V1 is the highest filled band and C1 the lowest empty one. Here a transition counts as allowed if f reaches 0.05 along some axis, as forbidden if it stays under 0.001, and as weak in between. These are the lowest at the points of the further run, among those from at most the 11 highest filled bands to at most the 7 lowest empty ones, with r²SCAN+rVV10's own energies.

At (0, 0.333, 0.5):

| ΔE (eV) | From | To | r² along x, y, z (Å²) | f along x | f along y | f along z | Kind |
| --- | --- | --- | --- | --- | --- | --- | --- |
| 1.919 | V1 (Cu d 73% and Br p 20%) | C1 (Br p 25%, Cu d 18%, Ga p 17% and Cu s 11%) | 0.2591, 0.0300, 0.0089 | 0.1305 | 0.0151 | 0.0045 | allowed |
| 2.046 | V2 (Cu d 70% and Br p 20%) | C1 (Br p 25%, Cu d 18%, Ga p 17% and Cu s 11%) | 0.3288, 0.0676, 0.0258 | 0.1765 | 0.0363 | 0.0138 | allowed |
| 2.100 | V3 (Cu d 59%, Br p 23% and Ga s 13%) | C1 (Br p 25%, Cu d 18%, Ga p 17% and Cu s 11%) | 0.0245, 0.1117, 0.2340 | 0.0135 | 0.0616 | 0.1290 | allowed |
| 2.184 | V4 (Cu d 80% and Br p 15%) | C1 (Br p 25%, Cu d 18%, Ga p 17% and Cu s 11%) | 0.0016, 0.0133, 0.0144 | 0.0009 | 0.0076 | 0.0083 | weak |
| 2.224 | V5 (Cu d 74% and Br p 18%) | C1 (Br p 25%, Cu d 18%, Ga p 17% and Cu s 11%) | 0.0953, 0.0202, 0.0075 | 0.0556 | 0.0118 | 0.0044 | allowed |
| 2.282 | V6 (Cu d 78% and Br p 18%) | C1 (Br p 25%, Cu d 18%, Ga p 17% and Cu s 11%) | 0.0429, 0.0223, 0.0051 | 0.0257 | 0.0134 | 0.0030 | weak |
| 2.284 | V1 (Cu d 73% and Br p 20%) | C2 (Ga s 29%, Br p 23%, Ga p 14% and Cu s 12%) | 0.0081, 0.0551, 0.0290 | 0.0049 | 0.0330 | 0.0174 | weak |
| 2.312 | V7 (Cu d 73% and Br p 18%) | C1 (Br p 25%, Cu d 18%, Ga p 17% and Cu s 11%) | 0.0023, 0.0874, 0.1006 | 0.0014 | 0.0530 | 0.0611 | allowed |
| 2.365 | V8 (Cu d 73% and Br p 18%) | C1 (Br p 25%, Cu d 18%, Ga p 17% and Cu s 11%) | 0.1100, 0.0646, 0.0013 | 0.0683 | 0.0401 | 0.0008 | allowed |
| 2.411 | V2 (Cu d 70% and Br p 20%) | C2 (Ga s 29%, Br p 23%, Ga p 14% and Cu s 12%) | 0.0449, 0.0623, 0.0518 | 0.0284 | 0.0394 | 0.0328 | weak |
| 2.448 | V9 (Cu d 84% and Br p 12%) | C1 (Br p 25%, Cu d 18%, Ga p 17% and Cu s 11%) | 0.0016, 0.0512, 0.0159 | 0.0010 | 0.0329 | 0.0102 | weak |
| 2.465 | V10 (Cu d 79% and Br p 14%) | C1 (Br p 25%, Cu d 18%, Ga p 17% and Cu s 11%) | 0.0052, 0.0019, 0.0076 | 0.0034 | 0.0012 | 0.0049 | weak |

At (-0.333, 0.333, 0):

| ΔE (eV) | From | To | r² along x, y, z (Å²) | f along x | f along y | f along z | Kind |
| --- | --- | --- | --- | --- | --- | --- | --- |
| 1.966 | V1 (Cu d 75% and Br p 20%) | C1 (Br p 28%, Cu d 18% and Ga p 18%) | 0.1154, 0.0214, 0.0024 | 0.0596 | 0.0110 | 0.0013 | allowed |
| 2.128 | V2 (Cu d 68% and Br p 20%) | C1 (Br p 28%, Cu d 18% and Ga p 18%) | 0.2685, 0.0891, 0.0084 | 0.1500 | 0.0498 | 0.0047 | allowed |
| 2.184 | V3 (Cu d 61%, Br p 22% and Ga s 12%) | C1 (Br p 28%, Cu d 18% and Ga p 18%) | 0.0256, 0.0852, 0.1235 | 0.0147 | 0.0488 | 0.0708 | allowed |
| 2.236 | V4 (Cu d 79% and Br p 16%) | C1 (Br p 28%, Cu d 18% and Ga p 18%) | 0.0022, 0.0037, 0.0246 | 0.0013 | 0.0022 | 0.0144 | weak |
| 2.311 | V5 (Cu d 72% and Br p 18%) | C1 (Br p 28%, Cu d 18% and Ga p 18%) | 0.0051, 0.0189, 0.0050 | 0.0031 | 0.0115 | 0.0030 | weak |
| 2.316 | V1 (Cu d 75% and Br p 20%) | C2 (Ga s 26%, Br p 23%, Ga p 16% and Cu s 11%) | 0.0074, 0.0251, 0.0259 | 0.0045 | 0.0153 | 0.0157 | weak |
| 2.327 | V6 (Cu d 71% and Br p 18%) | C1 (Br p 28%, Cu d 18% and Ga p 18%) | 0.0259, 0.0418, 0.0991 | 0.0158 | 0.0255 | 0.0605 | allowed |
| 2.376 | V7 (Cu d 76% and Br p 17%) | C1 (Br p 28%, Cu d 18% and Ga p 18%) | 0.0252, 0.0066, 0.0264 | 0.0157 | 0.0041 | 0.0165 | weak |
| 2.399 | V8 (Cu d 80% and Br p 14%) | C1 (Br p 28%, Cu d 18% and Ga p 18%) | 0.0164, 0.0259, 0.0358 | 0.0103 | 0.0163 | 0.0226 | weak |
| 2.462 | V9 (Cu d 85% and Br p 12%) | C1 (Br p 28%, Cu d 18% and Ga p 18%) | 0.0089, 0.0297, 0.0023 | 0.0058 | 0.0192 | 0.0015 | weak |
| 2.478 | V2 (Cu d 68% and Br p 20%) | C2 (Ga s 26%, Br p 23%, Ga p 16% and Cu s 11%) | 0.0207, 0.0267, 0.0295 | 0.0135 | 0.0174 | 0.0192 | weak |
| 2.533 | V3 (Cu d 61%, Br p 22% and Ga s 12%) | C2 (Ga s 26%, Br p 23%, Ga p 16% and Cu s 11%) | 0.0153, 0.0289, 0.1657 | 0.0102 | 0.0192 | 0.1101 | allowed |

At Γ:

| ΔE (eV) | From | To | r² along x, y, z (Å²) | f along x | f along y | f along z | Kind |
| --- | --- | --- | --- | --- | --- | --- | --- |
| 2.025 | V1 (Cu d 76% and Br p 19%) | C1 (Br p 29%, Ga p 19% and Cu d 18%) | 0.0849, 0.1209, 0.0138 | 0.0451 | 0.0643 | 0.0073 | allowed |
| 2.169 | V2 (Cu d 72% and Br p 20%) | C1 (Br p 29%, Ga p 19% and Cu d 18%) | 0.0750, 0.0393, 0.0003 | 0.0427 | 0.0224 | 0.0002 | weak |
| 2.199 | V3 (Cu d 56%, Br p 23% and Ga s 14%) | C1 (Br p 29%, Ga p 19% and Cu d 18%) | 0.0512, 0.1378, 0.0622 | 0.0296 | 0.0795 | 0.0359 | allowed |
| 2.267 | V1 (Cu d 76% and Br p 19%) | C2 (Ga s 25%, Br p 22%, Cu s 15% and Ga p 14%) | 0.1068, 0.0004, 0.0773 | 0.0635 | 0.0002 | 0.0460 | allowed |
| 2.279 | V4 (Cu d 80% and Br p 15%) | C1 (Br p 29%, Ga p 19% and Cu d 18%) | 0.0195, 0.0000, 0.0227 | 0.0117 | 0.0000 | 0.0136 | weak |
| 2.331 | V5 (Cu d 79% and Br p 18%) | C1 (Br p 29%, Ga p 19% and Cu d 18%) | 0.0477, 0.0176, 0.0003 | 0.0292 | 0.0107 | 0.0002 | weak |
| 2.382 | V6 (Cu d 72% and Br p 17%) | C1 (Br p 29%, Ga p 19% and Cu d 18%) | 0.0000, 0.0147, 0.0755 | 0.0000 | 0.0092 | 0.0472 | weak |
| 2.401 | V7 (Cu d 64%, Br p 21% and Ga s 12%) | C1 (Br p 29%, Ga p 19% and Cu d 18%) | 0.0098, 0.0260, 0.1296 | 0.0062 | 0.0164 | 0.0817 | allowed |
| 2.410 | V2 (Cu d 72% and Br p 20%) | C2 (Ga s 25%, Br p 22%, Cu s 15% and Ga p 14%) | 0.2786, 0.0021, 0.0046 | 0.1762 | 0.0013 | 0.0029 | allowed |
| 2.441 | V3 (Cu d 56%, Br p 23% and Ga s 14%) | C2 (Ga s 25%, Br p 22%, Cu s 15% and Ga p 14%) | 0.1066, 0.0002, 0.2089 | 0.0683 | 0.0001 | 0.1338 | allowed |
| 2.459 | V8 (Cu d 77% and Br p 17%) | C1 (Br p 29%, Ga p 19% and Cu d 18%) | 0.0439, 0.0708, 0.0709 | 0.0283 | 0.0457 | 0.0458 | weak |
| 2.515 | V9 (Cu d 83% and Br p 13%) | C1 (Br p 29%, Ga p 19% and Cu d 18%) | 0.0127, 0.0359, 0.0050 | 0.0084 | 0.0237 | 0.0033 | weak |

The lowest transition, at (0, 0.333, 0.5), goes from Cu d 73% and Br p 20% to Br p 25%, Cu d 18%, Ga p 17% and Cu s 11%. It is allowed, with f = 0.130 along x.

#### The spectrum

These are rows of VASP's imaginary part, every 0.1 eV and then every 0.5, on the 3×3×2 mesh, from just under the gap, before any shift.

```
  frequency dependent IMAGINARY DIELECTRIC FUNCTION (independent particle, no local field effects) density-density
     E(ev)      X         Y         Z
    1.700000    0.001195    0.000214    0.000040
    1.800000    0.042335    0.010400    0.001410
    1.900000    0.294701    0.102470    0.013554
    2.000000    0.699419    0.319193    0.109308
    2.100000    1.104774    0.647471    0.452241
    2.200000    1.031324    0.778578    0.640857
    2.300000    0.877761    0.886436    0.891557
    2.400000    1.034340    1.067191    1.455967
    2.500000    0.924659    1.082642    1.149187
    2.600000    1.092654    1.556737    1.070539
    2.700000    1.425498    1.552287    1.400864
    2.800000    1.903483    1.342113    1.955869
    2.900000    2.493383    1.351235    2.344079
    3.000000    3.487762    2.062610    2.362369
    3.100000    3.364545    2.630287    2.258238
    3.200000    2.576143    2.585860    2.225577
    3.300000    2.455666    2.387414    2.014656
    3.400000    2.398926    2.269322    2.122282
    3.500000    2.197337    2.041010    2.488275
    3.600000    2.062629    1.919099    2.663472
    3.700000    2.408800    2.099864    2.374116
    3.800000    2.303494    2.057562    2.149247
    3.900000    2.181884    2.025888    2.103717
    4.000000    2.131767    2.390969    2.269704
    4.100000    2.119555    2.650336    2.405366
    4.200000    2.315325    2.643763    2.521618
    4.300000    2.462706    2.847117    2.374806
    4.400000    2.487311    2.875769    2.196273
    4.500000    2.455509    2.420652    2.078909
    4.600000    2.322738    2.283264    2.108374
    4.700000    2.376083    2.351159    2.278733
    4.800000    2.631733    2.353094    2.460791
    4.900000    2.834423    2.534051    2.663446
    5.000000    2.870826    2.808195    2.900977
    5.100000    3.132112    3.097424    3.079510
    5.200000    3.285448    3.508170    3.246819
    5.300000    3.263782    3.888951    3.436561
    5.400000    3.247964    3.857725    3.478209
    5.500000    3.349585    3.628061    3.641183
    5.600000    3.588273    3.599095    3.623101
    5.700000    3.682459    3.846988    3.563656
    5.800000    3.710906    3.959342    3.801395
    5.900000    3.784882    3.970185    4.001677
    6.000000    3.728469    4.010801    4.235700
    6.100000    3.719680    4.032370    4.358257
    6.200000    3.599230    4.098669    4.423108
    6.300000    3.656482    4.055141    4.312620
    6.400000    3.676613    3.924700    4.062463
    6.500000    3.670683    3.919478    3.745391
    6.600000    3.717812    3.876099    3.637596
    6.700000    3.629935    3.857403    3.683793
    6.800000    3.612748    3.830657    3.607717
    6.900000    3.742950    3.813561    3.367181
    7.000000    3.636565    3.844973    3.161271
    7.100000    3.611761    3.758328    3.165902
    7.200000    3.689251    3.703228    3.373380
    7.300000    3.707865    3.686781    3.436495
    7.400000    3.768679    3.667392    3.525510
    7.500000    3.908896    3.728052    3.592827
    7.600000    3.950982    3.783681    3.724236
    7.700000    3.932480    3.745321    3.853297
    7.800000    3.952358    3.901037    3.943062
    7.900000    3.944297    4.211834    4.010708
    8.000000    3.937696    4.344668    4.098212
    8.100000    4.069279    4.338510    4.125390
    8.200000    4.378241    4.225208    4.243837
    8.300000    4.488583    4.145031    4.266860
    8.400000    4.400714    4.139323    4.178379
    8.500000    4.445634    4.129239    4.159377
    8.600000    4.448489    4.211001    4.182481
    8.700000    4.448512    4.335534    4.268896
    8.800000    4.565169    4.246298    4.327969
    8.900000    4.632241    4.141843    4.358369
    9.000000    4.587789    4.127147    4.326456
    9.100000    4.491693    4.169822    4.310133
    9.200000    4.397385    4.156556    4.343135
    9.300000    4.379977    4.157725    4.345536
    9.400000    4.444378    4.222417    4.241436
    9.500000    4.454012    4.165835    4.293392
    9.600000    4.346738    4.223993    4.292116
    9.700000    4.264293    4.255820    4.210325
    9.800000    4.177842    4.213287    4.253823
    9.900000    4.151516    4.156934    4.209840
   10.000000    4.069938    3.984552    4.078418
   10.100000    3.862650    3.965809    4.026921
   10.200000    3.663752    3.899434    4.042530
   10.300000    3.588320    3.834904    3.955415
   10.400000    3.662317    3.772442    3.768134
   10.500000    3.644918    3.624441    3.642898
   10.600000    3.484297    3.485414    3.544837
   10.700000    3.342394    3.415840    3.388570
   10.800000    3.249702    3.339545    3.261254
   10.900000    3.160035    3.246638    3.161717
   11.000000    3.129578    3.116636    3.083989
   11.100000    3.007291    3.034404    2.986665
   11.200000    2.826087    2.917912    2.895341
   11.300000    2.752403    2.780824    2.788169
   11.400000    2.694430    2.683985    2.690132
   11.500000    2.598499    2.590943    2.642347
   11.600000    2.519175    2.465676    2.531553
   11.700000    2.464718    2.343456    2.418367
   11.800000    2.411264    2.280514    2.325989
   11.900000    2.320083    2.222873    2.259937
   12.000000    2.174382    2.141348    2.138547
   12.500000    1.785020    1.824650    1.784558
   13.000000    1.556831    1.567800    1.564959
   13.500000    1.388300    1.319773    1.352997
   14.000000    1.198595    1.167029    1.183117
   14.500000    1.052010    1.052989    1.075170
   15.000000    0.944181    0.958598    0.958525
   15.500000    0.837008    0.867589    0.892341
   16.000000    0.760808    0.812114    0.807179
   16.500000    0.734209    0.734169    0.756684
   17.000000    0.705042    0.713025    0.722737
   17.500000    0.682641    0.699948    0.665756
   18.000000    0.659997    0.643507    0.660646
   18.500000    0.631524    0.615791    0.628730
   19.000000    0.537897    0.541270    0.549767
   19.500000    0.486461    0.484109    0.485292
   20.000000    0.442804    0.440512    0.438828
   20.500000    0.391114    0.385334    0.408178
   21.000000    0.353427    0.352978    0.364566
   21.500000    0.323253    0.326795    0.331288
   22.000000    0.290859    0.299926    0.295082
   22.500000    0.263033    0.266364    0.262505
```

Every transition under 30 eV was moved up by the 0.903 eV that brings the gap to HSE06's, with its dipole kept, and ε₁ was found again. That takes the mean static permittivity from 4.56 to 4.08, with principal values from 3.99 to 4.19.

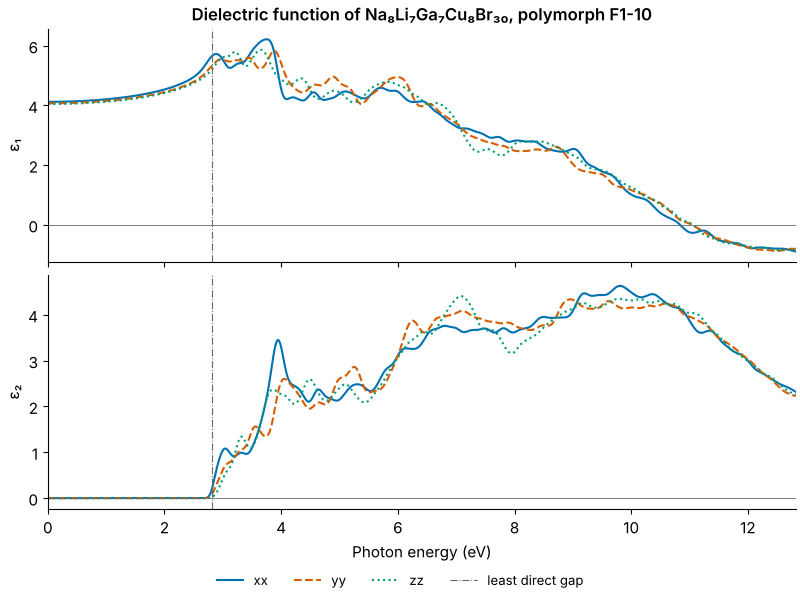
The real (top) and imaginary (bottom) diagonal parts of the dielectric tensor from independent transitions in r²SCAN+rVV10, moved up by 0.90 eV to HSE06's gap, smoothed by 0.05 eV.

The table gives the tensor that results, in the axes above, each value as a mean over 0.02 eV. The complex index is n + ik = √ε, the absorption coefficient is α = 4πk/λ, and the reflectance face on is |(√ε − 1)/(√ε + 1)|². In the table n, k and α are those of the mean of the tensor's diagonal, and R is the mean over its three principal polarisations.

| Energy (eV) | ε₁ xx | ε₁ yy | ε₁ zz | ε₁ xy | ε₁ xz | ε₁ yz | ε₂ xx | ε₂ yy | ε₂ zz | ε₂ xy | ε₂ xz | ε₂ yz | n | k | α (1/µm) | R (%) |
| --- | --- | --- | --- | --- | --- | --- | --- | --- | --- | --- | --- | --- | --- | --- | --- | --- |
| 0.0 | 4.12 | 4.07 | 4.05 | 0.09 | 0.01 | -0.03 | 0.00 | 0.00 | 0.00 | 0.00 | 0.00 | 0.00 | 2.020 | 0.000 | 0.00 | 11.4 |
| 0.5 | 4.14 | 4.09 | 4.07 | 0.09 | 0.01 | -0.03 | 0.00 | 0.00 | 0.00 | 0.00 | 0.00 | 0.00 | 2.025 | 0.000 | 0.00 | 11.5 |
| 1.0 | 4.21 | 4.15 | 4.13 | 0.10 | 0.01 | -0.03 | 0.00 | 0.00 | 0.00 | 0.00 | 0.00 | 0.00 | 2.040 | 0.000 | 0.00 | 11.7 |
| 1.5 | 4.33 | 4.26 | 4.23 | 0.11 | 0.01 | -0.03 | 0.00 | 0.00 | 0.00 | 0.00 | 0.00 | 0.00 | 2.067 | 0.000 | 0.00 | 12.1 |
| 1.9 | 4.48 | 4.40 | 4.37 | 0.13 | 0.02 | -0.02 | 0.00 | 0.00 | 0.00 | 0.00 | 0.00 | 0.00 | 2.102 | 0.000 | 0.00 | 12.6 |
| 2.0 | 4.54 | 4.45 | 4.42 | 0.14 | 0.02 | -0.02 | 0.00 | 0.00 | 0.00 | 0.00 | 0.00 | 0.00 | 2.114 | 0.000 | 0.00 | 12.8 |
| 2.1 | 4.59 | 4.50 | 4.47 | 0.14 | 0.02 | -0.02 | 0.00 | 0.00 | 0.00 | 0.00 | 0.00 | 0.00 | 2.126 | 0.000 | 0.00 | 13.0 |
| 2.2 | 4.66 | 4.56 | 4.52 | 0.15 | 0.02 | -0.02 | 0.00 | 0.00 | 0.00 | 0.00 | 0.00 | 0.00 | 2.140 | 0.000 | 0.00 | 13.2 |
| 2.3 | 4.74 | 4.62 | 4.59 | 0.16 | 0.03 | -0.01 | 0.00 | 0.00 | 0.00 | 0.00 | 0.00 | 0.00 | 2.156 | 0.000 | 0.00 | 13.4 |
| 2.4 | 4.83 | 4.70 | 4.66 | 0.18 | 0.03 | -0.01 | 0.00 | 0.00 | 0.00 | 0.00 | 0.00 | 0.00 | 2.175 | 0.000 | 0.00 | 13.7 |
| 2.5 | 4.95 | 4.79 | 4.75 | 0.20 | 0.04 | -0.01 | 0.00 | 0.00 | 0.00 | 0.00 | 0.00 | 0.00 | 2.198 | 0.000 | 0.00 | 14.0 |
| 2.6 | 5.10 | 4.91 | 4.85 | 0.23 | 0.05 | 0.00 | 0.00 | 0.00 | 0.00 | 0.00 | 0.00 | 0.00 | 2.226 | 0.000 | 0.00 | 14.4 |
| 2.7 | 5.35 | 5.08 | 4.98 | 0.26 | 0.06 | 0.01 | 0.00 | 0.00 | 0.00 | 0.00 | 0.00 | 0.00 | 2.267 | 0.000 | 0.00 | 15.0 |
| 2.8 | 5.66 | 5.31 | 5.17 | 0.39 | 0.07 | 0.02 | 0.00 | 0.00 | 0.00 | 0.00 | 0.00 | 0.00 | 2.319 | 0.000 | 0.00 | 15.8 |
| 2.9 | 5.76 | 5.51 | 5.45 | 0.61 | 0.07 | 0.05 | 0.70 | 0.32 | 0.11 | 0.18 | 0.04 | -0.01 | 2.362 | 0.079 | 2.32 | 16.4 |
| 3.0 | 5.56 | 5.57 | 5.65 | 0.46 | 0.08 | 0.10 | 1.11 | 0.64 | 0.44 | 0.61 | 0.07 | -0.02 | 2.370 | 0.154 | 4.68 | 16.8 |
| 3.1 | 5.20 | 5.44 | 5.61 | 0.03 | 0.08 | 0.20 | 1.03 | 0.78 | 0.63 | 0.57 | 0.05 | 0.04 | 2.333 | 0.175 | 5.49 | 16.3 |
| 3.2 | 5.35 | 5.54 | 5.87 | 0.02 | 0.21 | 0.28 | 0.87 | 0.87 | 0.87 | 0.39 | 0.17 | 0.22 | 2.371 | 0.183 | 5.94 | 16.8 |
| 3.3 | 5.42 | 5.48 | 5.58 | -0.03 | 0.01 | 0.10 | 1.03 | 1.07 | 1.46 | 0.46 | 0.46 | 0.47 | 2.357 | 0.252 | 8.41 | 17.0 |
| 3.4 | 5.50 | 5.57 | 5.21 | -0.18 | -0.40 | -0.14 | 0.93 | 1.08 | 1.16 | 0.40 | 0.33 | 0.42 | 2.340 | 0.225 | 7.77 | 16.6 |
| 3.5 | 5.85 | 5.61 | 5.58 | -0.28 | -0.48 | -0.23 | 1.08 | 1.54 | 1.06 | 0.32 | -0.04 | 0.37 | 2.397 | 0.256 | 9.08 | 17.5 |
| 3.6 | 6.07 | 5.19 | 5.84 | -0.41 | -0.36 | -0.31 | 1.40 | 1.55 | 1.38 | 0.07 | -0.31 | 0.27 | 2.406 | 0.300 | 10.95 | 17.7 |
| 3.7 | 6.21 | 5.27 | 5.88 | -0.20 | -0.05 | -0.33 | 1.88 | 1.34 | 1.94 | -0.24 | -0.54 | 0.23 | 2.431 | 0.354 | 13.28 | 18.3 |
| 3.8 | 6.25 | 5.65 | 5.47 | 0.15 | 0.40 | -0.40 | 2.49 | 1.35 | 2.37 | -0.24 | -0.42 | 0.15 | 2.443 | 0.424 | 16.32 | 18.9 |
| 3.9 | 5.71 | 5.93 | 5.02 | 0.45 | 0.59 | -0.39 | 3.47 | 2.03 | 2.37 | 0.07 | 0.04 | 0.07 | 2.418 | 0.542 | 21.43 | 19.3 |
| 4.0 | 4.40 | 5.42 | 4.88 | 0.18 | 0.29 | -0.37 | 3.39 | 2.61 | 2.25 | 0.50 | 0.39 | -0.02 | 2.293 | 0.600 | 24.32 | 18.2 |
| 4.1 | 4.17 | 4.86 | 4.70 | -0.11 | 0.02 | -0.29 | 2.60 | 2.59 | 2.24 | 0.39 | 0.31 | 0.03 | 2.212 | 0.559 | 23.25 | 16.8 |
| 4.2 | 4.30 | 4.62 | 4.71 | -0.21 | 0.01 | -0.43 | 2.46 | 2.42 | 2.02 | 0.28 | 0.22 | 0.09 | 2.195 | 0.524 | 22.31 | 16.4 |
| 4.3 | 4.21 | 4.46 | 4.92 | -0.23 | -0.01 | -0.55 | 2.40 | 2.27 | 2.11 | 0.16 | 0.29 | -0.12 | 2.190 | 0.516 | 22.51 | 16.2 |
| 4.4 | 4.13 | 4.42 | 4.90 | -0.24 | -0.18 | -0.40 | 2.19 | 2.04 | 2.46 | 0.08 | 0.29 | -0.27 | 2.178 | 0.512 | 22.81 | 15.9 |
| 4.5 | 4.41 | 4.63 | 4.49 | -0.19 | -0.24 | -0.31 | 2.05 | 1.91 | 2.66 | -0.01 | 0.18 | -0.22 | 2.183 | 0.506 | 23.06 | 16.0 |
| 4.6 | 4.45 | 4.72 | 4.19 | -0.15 | -0.26 | -0.39 | 2.39 | 2.09 | 2.38 | -0.04 | 0.07 | -0.24 | 2.175 | 0.527 | 24.55 | 16.0 |
| 4.7 | 4.14 | 4.64 | 4.24 | -0.08 | -0.21 | -0.35 | 2.32 | 2.07 | 2.16 | -0.08 | 0.01 | -0.37 | 2.145 | 0.509 | 24.25 | 15.4 |
| 4.8 | 4.23 | 4.84 | 4.43 | -0.04 | -0.19 | -0.26 | 2.18 | 2.02 | 2.10 | -0.05 | -0.04 | -0.43 | 2.176 | 0.483 | 23.48 | 15.6 |
| 4.9 | 4.24 | 5.03 | 4.51 | -0.02 | -0.09 | -0.15 | 2.14 | 2.38 | 2.27 | -0.11 | -0.02 | -0.46 | 2.204 | 0.513 | 25.49 | 16.3 |
| 5.0 | 4.41 | 4.76 | 4.46 | 0.11 | -0.16 | -0.12 | 2.12 | 2.65 | 2.40 | -0.15 | 0.10 | -0.44 | 2.199 | 0.544 | 27.56 | 16.5 |
| 5.1 | 4.49 | 4.66 | 4.29 | 0.33 | -0.30 | -0.04 | 2.30 | 2.64 | 2.52 | -0.01 | 0.00 | -0.57 | 2.191 | 0.567 | 29.32 | 16.6 |
| 5.2 | 4.42 | 4.56 | 4.09 | 0.27 | -0.26 | 0.24 | 2.45 | 2.84 | 2.39 | 0.36 | -0.15 | -0.52 | 2.170 | 0.590 | 31.08 | 16.5 |
| 5.3 | 4.31 | 4.15 | 4.13 | -0.08 | -0.17 | 0.29 | 2.49 | 2.88 | 2.19 | 0.41 | -0.19 | -0.28 | 2.132 | 0.592 | 31.77 | 16.2 |
| 5.4 | 4.23 | 4.00 | 4.27 | -0.23 | -0.11 | 0.22 | 2.46 | 2.44 | 2.08 | 0.23 | -0.19 | -0.23 | 2.114 | 0.550 | 30.12 | 15.5 |
| 5.5 | 4.27 | 4.30 | 4.52 | -0.26 | -0.07 | 0.29 | 2.32 | 2.28 | 2.11 | 0.11 | -0.18 | -0.17 | 2.152 | 0.520 | 28.98 | 15.7 |
| 5.6 | 4.51 | 4.44 | 4.66 | -0.24 | -0.06 | 0.29 | 2.36 | 2.34 | 2.27 | -0.01 | -0.18 | -0.04 | 2.194 | 0.530 | 30.11 | 16.3 |
| 5.7 | 4.62 | 4.60 | 4.74 | -0.21 | -0.02 | 0.21 | 2.61 | 2.35 | 2.45 | -0.09 | -0.22 | 0.10 | 2.227 | 0.555 | 32.07 | 16.9 |
| 5.8 | 4.53 | 4.82 | 4.80 | -0.16 | 0.09 | 0.01 | 2.84 | 2.53 | 2.65 | -0.21 | -0.20 | 0.14 | 2.252 | 0.594 | 34.89 | 17.6 |
| 5.9 | 4.48 | 4.93 | 4.78 | 0.04 | 0.12 | -0.07 | 2.89 | 2.80 | 2.90 | -0.29 | -0.08 | 0.01 | 2.264 | 0.632 | 37.78 | 18.1 |
| 6.0 | 4.50 | 4.96 | 4.68 | 0.18 | 0.08 | -0.04 | 3.12 | 3.10 | 3.08 | -0.17 | -0.03 | -0.03 | 2.275 | 0.681 | 41.42 | 18.7 |
| 6.1 | 4.27 | 4.91 | 4.63 | 0.23 | 0.02 | -0.05 | 3.28 | 3.49 | 3.24 | -0.11 | 0.03 | -0.06 | 2.268 | 0.735 | 45.47 | 19.2 |
| 6.2 | 4.12 | 4.57 | 4.46 | 0.35 | -0.08 | -0.02 | 3.26 | 3.87 | 3.43 | 0.01 | -0.02 | -0.06 | 2.237 | 0.787 | 49.45 | 19.4 |
| 6.3 | 4.11 | 4.08 | 4.34 | 0.31 | -0.08 | -0.05 | 3.25 | 3.87 | 3.48 | 0.26 | -0.10 | -0.02 | 2.197 | 0.804 | 51.36 | 19.1 |
| 6.4 | 4.15 | 3.94 | 4.22 | 0.12 | -0.03 | -0.12 | 3.34 | 3.63 | 3.64 | 0.34 | -0.15 | -0.07 | 2.182 | 0.810 | 52.54 | 19.0 |
| 6.5 | 4.09 | 4.05 | 4.00 | -0.04 | 0.03 | -0.12 | 3.58 | 3.60 | 3.63 | 0.32 | -0.14 | -0.15 | 2.176 | 0.828 | 54.54 | 19.2 |
| 6.6 | 3.86 | 4.04 | 4.06 | -0.14 | 0.03 | -0.07 | 3.69 | 3.85 | 3.56 | 0.22 | -0.13 | -0.21 | 2.171 | 0.853 | 57.03 | 19.5 |
| 6.7 | 3.74 | 3.79 | 4.09 | -0.16 | 0.10 | 0.01 | 3.70 | 3.96 | 3.79 | 0.08 | -0.15 | -0.24 | 2.157 | 0.885 | 60.08 | 19.8 |
| 6.8 | 3.56 | 3.66 | 3.96 | -0.05 | 0.11 | 0.09 | 3.78 | 3.96 | 4.00 | 0.00 | -0.06 | -0.19 | 2.137 | 0.916 | 63.11 | 20.0 |
| 6.9 | 3.42 | 3.52 | 3.77 | 0.05 | 0.10 | 0.08 | 3.73 | 4.00 | 4.21 | 0.03 | -0.06 | -0.10 | 2.111 | 0.942 | 65.89 | 20.1 |
| 7.0 | 3.29 | 3.42 | 3.50 | 0.08 | 0.10 | 0.04 | 3.73 | 4.03 | 4.36 | 0.14 | 0.01 | -0.10 | 2.084 | 0.969 | 68.77 | 20.2 |
| 7.1 | 3.22 | 3.23 | 3.11 | 0.02 | 0.02 | 0.02 | 3.61 | 4.10 | 4.43 | 0.25 | 0.01 | -0.12 | 2.042 | 0.992 | 71.37 | 20.2 |
| 7.2 | 3.24 | 3.03 | 2.77 | -0.15 | -0.02 | 0.02 | 3.64 | 4.04 | 4.31 | 0.25 | -0.03 | -0.15 | 2.003 | 0.998 | 72.84 | 20.1 |
| 7.3 | 3.14 | 2.94 | 2.49 | -0.24 | -0.04 | 0.07 | 3.68 | 3.94 | 4.08 | 0.12 | -0.12 | -0.13 | 1.961 | 0.994 | 73.57 | 19.7 |
| 7.4 | 3.10 | 2.88 | 2.43 | -0.20 | 0.09 | 0.03 | 3.67 | 3.93 | 3.76 | -0.05 | -0.20 | -0.11 | 1.939 | 0.977 | 73.26 | 19.2 |
| 7.5 | 3.00 | 2.78 | 2.55 | -0.02 | 0.21 | 0.03 | 3.72 | 3.87 | 3.64 | -0.06 | -0.10 | -0.17 | 1.929 | 0.970 | 73.77 | 19.0 |
| 7.6 | 2.89 | 2.76 | 2.52 | -0.01 | 0.20 | 0.08 | 3.63 | 3.85 | 3.68 | 0.07 | -0.01 | -0.17 | 1.915 | 0.972 | 74.87 | 18.9 |
| 7.7 | 2.97 | 2.68 | 2.36 | -0.10 | 0.16 | 0.11 | 3.60 | 3.83 | 3.61 | 0.06 | 0.08 | -0.16 | 1.900 | 0.969 | 75.64 | 18.8 |
| 7.8 | 2.89 | 2.66 | 2.31 | -0.10 | 0.05 | 0.13 | 3.74 | 3.81 | 3.38 | -0.03 | 0.09 | -0.10 | 1.884 | 0.966 | 76.37 | 18.5 |
| 7.9 | 2.75 | 2.58 | 2.45 | -0.01 | 0.05 | 0.11 | 3.64 | 3.85 | 3.16 | -0.07 | 0.02 | -0.09 | 1.870 | 0.949 | 76.02 | 18.1 |
| 8.0 | 2.83 | 2.47 | 2.73 | 0.08 | 0.06 | 0.08 | 3.61 | 3.77 | 3.16 | -0.02 | 0.04 | -0.09 | 1.884 | 0.933 | 75.64 | 18.0 |
| 8.1 | 2.82 | 2.47 | 2.81 | 0.09 | 0.02 | 0.11 | 3.69 | 3.70 | 3.37 | 0.09 | 0.04 | -0.14 | 1.896 | 0.946 | 77.64 | 18.3 |
| 8.2 | 2.78 | 2.47 | 2.78 | 0.02 | -0.01 | 0.16 | 3.71 | 3.68 | 3.44 | 0.15 | 0.01 | -0.12 | 1.894 | 0.953 | 79.23 | 18.4 |
| 8.3 | 2.81 | 2.50 | 2.78 | -0.03 | 0.01 | 0.19 | 3.76 | 3.66 | 3.52 | 0.11 | -0.05 | -0.08 | 1.902 | 0.958 | 80.61 | 18.6 |
| 8.4 | 2.76 | 2.54 | 2.80 | -0.03 | 0.07 | 0.19 | 3.91 | 3.73 | 3.59 | 0.11 | -0.04 | -0.02 | 1.913 | 0.979 | 83.31 | 19.0 |
| 8.5 | 2.60 | 2.48 | 2.78 | -0.05 | 0.06 | 0.14 | 3.97 | 3.79 | 3.73 | 0.12 | -0.03 | 0.01 | 1.905 | 1.005 | 86.57 | 19.4 |
| 8.6 | 2.52 | 2.50 | 2.71 | -0.09 | 0.10 | 0.13 | 3.93 | 3.74 | 3.84 | 0.10 | -0.06 | 0.00 | 1.897 | 1.011 | 88.14 | 19.4 |
| 8.7 | 2.48 | 2.65 | 2.63 | -0.09 | 0.16 | 0.14 | 3.94 | 3.90 | 3.93 | 0.04 | -0.01 | 0.02 | 1.908 | 1.028 | 90.64 | 19.8 |
| 8.8 | 2.45 | 2.55 | 2.54 | -0.02 | 0.15 | 0.13 | 3.94 | 4.21 | 4.01 | 0.02 | 0.06 | 0.06 | 1.908 | 1.062 | 94.76 | 20.4 |
| 8.9 | 2.46 | 2.27 | 2.43 | 0.02 | 0.11 | 0.06 | 3.94 | 4.34 | 4.09 | 0.10 | 0.10 | 0.10 | 1.891 | 1.090 | 98.31 | 20.8 |
| 9.0 | 2.57 | 2.03 | 2.33 | -0.04 | 0.05 | -0.02 | 4.07 | 4.34 | 4.13 | 0.16 | 0.11 | 0.03 | 1.882 | 1.110 | 101.26 | 21.1 |
| 9.1 | 2.48 | 1.85 | 2.24 | -0.11 | 0.01 | 0.04 | 4.38 | 4.24 | 4.24 | 0.13 | 0.04 | -0.02 | 1.871 | 1.145 | 105.60 | 21.7 |
| 9.2 | 2.15 | 1.79 | 2.01 | -0.12 | 0.09 | 0.02 | 4.50 | 4.15 | 4.27 | 0.08 | 0.01 | 0.05 | 1.834 | 1.175 | 109.54 | 22.1 |
| 9.3 | 1.98 | 1.76 | 1.89 | -0.06 | 0.11 | -0.07 | 4.40 | 4.13 | 4.18 | 0.06 | 0.09 | -0.02 | 1.805 | 1.174 | 110.70 | 21.9 |
| 9.4 | 1.91 | 1.72 | 1.85 | -0.07 | 0.04 | -0.02 | 4.43 | 4.13 | 4.15 | 0.14 | 0.10 | -0.12 | 1.794 | 1.180 | 112.45 | 22.0 |
| 9.5 | 1.78 | 1.72 | 1.84 | -0.16 | 0.06 | 0.05 | 4.43 | 4.20 | 4.18 | 0.13 | 0.07 | -0.12 | 1.790 | 1.193 | 114.90 | 22.2 |
| 9.6 | 1.73 | 1.53 | 1.77 | -0.17 | 0.07 | 0.08 | 4.44 | 4.33 | 4.27 | 0.06 | 0.14 | -0.11 | 1.779 | 1.221 | 118.77 | 22.8 |
| 9.7 | 1.63 | 1.33 | 1.64 | -0.16 | -0.01 | 0.12 | 4.57 | 4.25 | 4.33 | 0.05 | 0.16 | -0.12 | 1.757 | 1.247 | 122.60 | 23.3 |
| 9.8 | 1.40 | 1.27 | 1.48 | -0.15 | -0.05 | 0.18 | 4.65 | 4.15 | 4.36 | 0.01 | 0.10 | -0.07 | 1.729 | 1.269 | 126.01 | 23.7 |
| 9.9 | 1.16 | 1.25 | 1.35 | -0.15 | -0.01 | 0.19 | 4.59 | 4.14 | 4.32 | 0.05 | 0.08 | 0.01 | 1.699 | 1.280 | 128.43 | 23.9 |
| 10.0 | 1.01 | 1.17 | 1.25 | -0.20 | -0.01 | 0.13 | 4.49 | 4.17 | 4.31 | 0.01 | 0.11 | 0.09 | 1.676 | 1.290 | 130.74 | 24.1 |
| 10.1 | 0.92 | 1.08 | 1.17 | -0.21 | -0.03 | 0.02 | 4.40 | 4.15 | 4.33 | -0.04 | 0.11 | 0.06 | 1.655 | 1.297 | 132.78 | 24.2 |
| 10.2 | 0.89 | 1.04 | 0.99 | -0.16 | -0.05 | 0.03 | 4.38 | 4.15 | 4.35 | -0.13 | 0.14 | -0.05 | 1.639 | 1.309 | 135.36 | 24.5 |
| 10.3 | 0.79 | 0.93 | 0.89 | -0.07 | -0.12 | 0.12 | 4.44 | 4.22 | 4.24 | -0.09 | 0.13 | -0.02 | 1.621 | 1.326 | 138.45 | 24.9 |
| 10.4 | 0.58 | 0.80 | 0.85 | -0.08 | -0.16 | 0.05 | 4.46 | 4.17 | 4.29 | -0.07 | 0.06 | 0.04 | 1.599 | 1.347 | 141.95 | 25.4 |
| 10.5 | 0.39 | 0.75 | 0.65 | -0.05 | -0.13 | 0.02 | 4.35 | 4.22 | 4.30 | -0.07 | -0.02 | -0.05 | 1.570 | 1.367 | 145.43 | 25.9 |
| 10.6 | 0.28 | 0.56 | 0.57 | -0.04 | -0.08 | 0.11 | 4.26 | 4.25 | 4.21 | -0.02 | 0.00 | -0.06 | 1.538 | 1.378 | 148.09 | 26.3 |
| 10.7 | 0.19 | 0.40 | 0.46 | -0.10 | -0.10 | 0.14 | 4.17 | 4.21 | 4.25 | 0.00 | 0.00 | -0.01 | 1.513 | 1.392 | 150.93 | 26.7 |
| 10.8 | 0.08 | 0.20 | 0.26 | -0.14 | -0.11 | 0.12 | 4.16 | 4.16 | 4.22 | -0.06 | -0.03 | 0.05 | 1.477 | 1.415 | 154.85 | 27.4 |
| 10.9 | -0.12 | 0.10 | 0.14 | -0.10 | -0.08 | 0.07 | 4.08 | 3.99 | 4.08 | -0.13 | -0.06 | 0.02 | 1.430 | 1.417 | 156.56 | 27.7 |
| 11.0 | -0.27 | 0.05 | 0.08 | -0.02 | -0.08 | 0.12 | 3.87 | 3.97 | 4.03 | -0.14 | -0.06 | -0.02 | 1.398 | 1.415 | 157.71 | 27.9 |
| 11.1 | -0.27 | -0.08 | -0.05 | 0.02 | -0.05 | 0.17 | 3.67 | 3.90 | 4.05 | -0.09 | -0.09 | 0.06 | 1.368 | 1.415 | 159.23 | 28.2 |
| 11.2 | -0.18 | -0.17 | -0.27 | 0.01 | -0.03 | 0.10 | 3.59 | 3.84 | 3.96 | -0.06 | -0.11 | 0.13 | 1.340 | 1.415 | 160.67 | 28.3 |
| 11.3 | -0.20 | -0.31 | -0.40 | 0.01 | 0.03 | 0.02 | 3.66 | 3.77 | 3.78 | -0.05 | -0.13 | 0.12 | 1.313 | 1.423 | 162.99 | 28.8 |
| 11.4 | -0.39 | -0.43 | -0.45 | 0.02 | 0.09 | -0.01 | 3.65 | 3.63 | 3.64 | -0.05 | -0.09 | 0.07 | 1.273 | 1.429 | 165.12 | 29.4 |
| 11.5 | -0.53 | -0.46 | -0.53 | 0.04 | 0.10 | 0.00 | 3.49 | 3.49 | 3.54 | -0.02 | -0.02 | 0.01 | 1.232 | 1.422 | 165.77 | 29.6 |
| 11.6 | -0.55 | -0.50 | -0.60 | 0.01 | 0.06 | 0.05 | 3.35 | 3.43 | 3.40 | 0.01 | 0.01 | 0.00 | 1.201 | 1.412 | 166.02 | 29.8 |
| 11.7 | -0.60 | -0.58 | -0.63 | -0.01 | 0.05 | 0.05 | 3.25 | 3.34 | 3.26 | 0.01 | 0.00 | 0.01 | 1.170 | 1.403 | 166.39 | 29.9 |
| 11.8 | -0.60 | -0.65 | -0.63 | -0.03 | 0.05 | 0.09 | 3.16 | 3.25 | 3.17 | -0.01 | 0.02 | 0.02 | 1.146 | 1.393 | 166.62 | 30.0 |
| 11.9 | -0.67 | -0.71 | -0.68 | 0.00 | 0.03 | 0.09 | 3.13 | 3.12 | 3.09 | -0.02 | 0.02 | 0.08 | 1.119 | 1.392 | 167.84 | 30.4 |
| 12.0 | -0.78 | -0.74 | -0.71 | -0.01 | 0.03 | 0.03 | 3.01 | 3.04 | 2.99 | 0.01 | 0.02 | 0.09 | 1.086 | 1.387 | 168.64 | 30.8 |
| 12.1 | -0.79 | -0.82 | -0.74 | -0.01 | 0.03 | 0.01 | 2.83 | 2.92 | 2.90 | 0.00 | 0.01 | 0.06 | 1.050 | 1.373 | 168.42 | 31.0 |
| 12.2 | -0.75 | -0.83 | -0.78 | -0.01 | 0.05 | 0.02 | 2.75 | 2.78 | 2.79 | 0.03 | 0.02 | 0.04 | 1.024 | 1.355 | 167.53 | 31.0 |
| 12.3 | -0.77 | -0.83 | -0.77 | -0.06 | 0.06 | 0.03 | 2.69 | 2.68 | 2.69 | 0.02 | 0.04 | 0.04 | 1.003 | 1.340 | 167.06 | 30.9 |
| 12.4 | -0.79 | -0.86 | -0.79 | -0.05 | 0.05 | 0.04 | 2.61 | 2.60 | 2.65 | -0.01 | 0.09 | 0.05 | 0.982 | 1.333 | 167.55 | 31.2 |
| 12.5 | -0.80 | -0.88 | -0.85 | -0.04 | 0.00 | 0.03 | 2.52 | 2.47 | 2.54 | 0.00 | 0.11 | 0.07 | 0.949 | 1.321 | 167.33 | 31.5 |
| 12.6 | -0.79 | -0.85 | -0.85 | -0.05 | -0.04 | 0.00 | 2.46 | 2.34 | 2.42 | -0.01 | 0.09 | 0.06 | 0.927 | 1.299 | 165.90 | 31.4 |
| 12.7 | -0.83 | -0.80 | -0.84 | -0.03 | -0.07 | 0.00 | 2.41 | 2.28 | 2.32 | -0.02 | 0.06 | 0.03 | 0.911 | 1.284 | 165.34 | 31.3 |
| 12.8 | -0.89 | -0.81 | -0.84 | -0.06 | -0.09 | 0.03 | 2.32 | 2.23 | 2.26 | 0.00 | 0.01 | 0.04 | 0.888 | 1.278 | 165.81 | 31.7 |
| 13.0 | -0.88 | -0.78 | -0.79 | -0.03 | 0.01 | 0.00 | 2.05 | 2.11 | 2.01 | -0.06 | -0.01 | 0.08 | 0.835 | 1.231 | 162.20 | 31.6 |
| 13.5 | -0.74 | -0.74 | -0.70 | 0.01 | -0.03 | -0.02 | 1.75 | 1.75 | 1.74 | -0.06 | -0.01 | 0.05 | 0.763 | 1.143 | 156.37 | 30.9 |
| 14.0 | -0.61 | -0.66 | -0.61 | 0.02 | -0.01 | 0.01 | 1.54 | 1.50 | 1.53 | -0.05 | 0.01 | 0.02 | 0.714 | 1.067 | 151.38 | 29.9 |
| 14.5 | -0.53 | -0.52 | -0.52 | 0.00 | -0.03 | 0.00 | 1.36 | 1.27 | 1.31 | 0.01 | -0.03 | 0.01 | 0.666 | 0.984 | 144.68 | 28.9 |
| 15.0 | -0.47 | -0.37 | -0.39 | -0.02 | 0.01 | -0.02 | 1.16 | 1.18 | 1.18 | -0.01 | -0.02 | 0.02 | 0.646 | 0.908 | 138.02 | 26.9 |
| 15.5 | -0.35 | -0.32 | -0.32 | 0.01 | 0.03 | 0.01 | 1.03 | 1.04 | 1.06 | -0.01 | 0.01 | 0.02 | 0.616 | 0.843 | 132.43 | 25.8 |
| 16.0 | -0.27 | -0.23 | -0.24 | -0.02 | 0.01 | -0.02 | 0.92 | 0.95 | 0.94 | -0.01 | 0.01 | 0.00 | 0.602 | 0.779 | 126.38 | 24.2 |
| 16.5 | -0.17 | -0.17 | -0.16 | -0.01 | 0.00 | 0.01 | 0.84 | 0.84 | 0.87 | -0.01 | 0.01 | 0.00 | 0.591 | 0.719 | 120.30 | 22.5 |
| 17.0 | -0.11 | -0.12 | -0.09 | -0.02 | 0.00 | 0.01 | 0.73 | 0.79 | 0.81 | -0.01 | 0.00 | 0.01 | 0.582 | 0.667 | 114.89 | 21.1 |
| 17.5 | -0.01 | -0.02 | -0.04 | -0.01 | 0.00 | 0.00 | 0.74 | 0.73 | 0.75 | -0.03 | 0.01 | 0.02 | 0.599 | 0.619 | 109.76 | 18.5 |
| 18.0 | 0.01 | -0.02 | -0.02 | 0.00 | 0.00 | 0.00 | 0.69 | 0.69 | 0.71 | 0.00 | 0.00 | 0.01 | 0.586 | 0.593 | 108.23 | 18.2 |
| 18.5 | 0.06 | 0.04 | 0.05 | 0.00 | -0.01 | 0.00 | 0.69 | 0.70 | 0.67 | 0.00 | 0.01 | 0.01 | 0.607 | 0.565 | 105.96 | 16.3 |
| 19.0 | 0.06 | 0.06 | 0.05 | -0.02 | -0.02 | -0.01 | 0.65 | 0.64 | 0.65 | 0.00 | 0.00 | 0.00 | 0.596 | 0.545 | 104.97 | 16.2 |
| 19.5 | 0.05 | 0.05 | 0.05 | -0.02 | 0.00 | 0.00 | 0.63 | 0.61 | 0.62 | -0.02 | 0.00 | 0.00 | 0.578 | 0.535 | 105.83 | 16.8 |
| 20.0 | 0.07 | 0.06 | 0.06 | 0.01 | -0.01 | 0.00 | 0.53 | 0.52 | 0.53 | -0.01 | 0.00 | -0.01 | 0.544 | 0.485 | 98.27 | 16.9 |
| 20.5 | 0.09 | 0.09 | 0.10 | 0.01 | -0.01 | 0.01 | 0.47 | 0.48 | 0.48 | -0.01 | 0.00 | 0.00 | 0.537 | 0.442 | 91.85 | 16.0 |
| 21.0 | 0.11 | 0.13 | 0.14 | 0.00 | 0.00 | 0.00 | 0.44 | 0.43 | 0.44 | -0.01 | -0.01 | 0.00 | 0.539 | 0.406 | 86.38 | 14.9 |
| 21.5 | 0.14 | 0.16 | 0.15 | 0.00 | 0.00 | 0.01 | 0.38 | 0.38 | 0.40 | -0.01 | -0.01 | 0.00 | 0.531 | 0.365 | 79.52 | 14.3 |
| 22.0 | 0.18 | 0.19 | 0.18 | 0.01 | 0.00 | 0.00 | 0.34 | 0.35 | 0.36 | -0.01 | 0.00 | 0.01 | 0.536 | 0.327 | 72.91 | 13.1 |
| 22.5 | 0.20 | 0.21 | 0.20 | 0.01 | 0.00 | 0.00 | 0.31 | 0.32 | 0.32 | 0.00 | -0.01 | 0.00 | 0.539 | 0.295 | 67.35 | 12.2 |
| 23.0 | 0.23 | 0.23 | 0.23 | 0.00 | 0.00 | 0.00 | 0.29 | 0.29 | 0.29 | 0.00 | 0.00 | 0.01 | 0.549 | 0.265 | 61.76 | 11.1 |

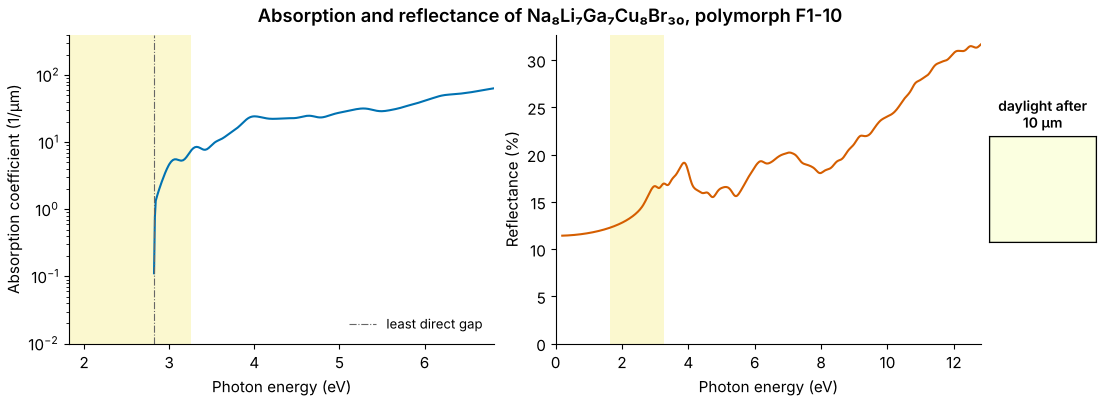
The absorption coefficient of the mean permittivity (left), and the reflectance face on as a mean over polarisations, smoothed by 0.05 eV (middle), moved up by 0.90 eV to HSE06's gap. Yellow marks the visible range. The square is the colour of daylight after 10 µm of the crystal, with no loss to reflection.

Daylight that has passed 10 µm of the crystal has the CIELAB coordinates L* 100, a* -8, b* 16, which is pale yellow-green. With no shift it has L* 13, a* 52, b* 22, which is dark red. Daylight and the eye are the CIE's standards, D65 and the observer of 1931.

These are the most prominent peaks of the mean ε₂ between bands below 13 eV, after smoothing by 0.1 eV. The shares are those of the transitions within 0.25 eV of each, by the shells on which they start and end.

| Energy (eV) | ε₂ | Largest shares |
| --- | --- | --- |
| 4.00 | 2.58 | Cu d → Br p 18%, Cu d → Ga p 15% and Cu d → Ga s 14% |
| 7.06 | 4.03 | Br p → Br p 15% and Br p → Ga p 15% |
| 9.76 | 4.37 | Br p → Br p 16% and Br p → Br d 13% |


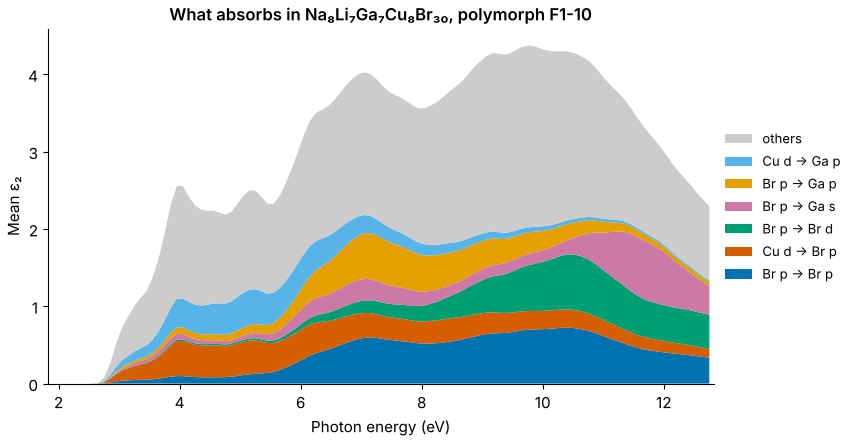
The mean ε₂, moved up by 0.90 eV to HSE06's gap, smoothed by 0.1 eV and split by the shells on which its transitions start and end. The shares are those at the coarser mesh's points, by the states' weights in the atoms' spheres.

#### Energy loss and films

A fast electron loses energy in proportion to −Im(1/ε), which peaks at a plasmon, where ε₁ passes through zero. A peak at which ε₁ stays far from zero comes from transitions between bands, and the main plasmon can lie above the range shown. Local fields, which are left out, move such peaks, and transitions above 30 eV count here only by their static part. The curve is highest near the end of its range, and isn't reliable there, since local fields can damp such a rise strongly and the calculated bands are running out.

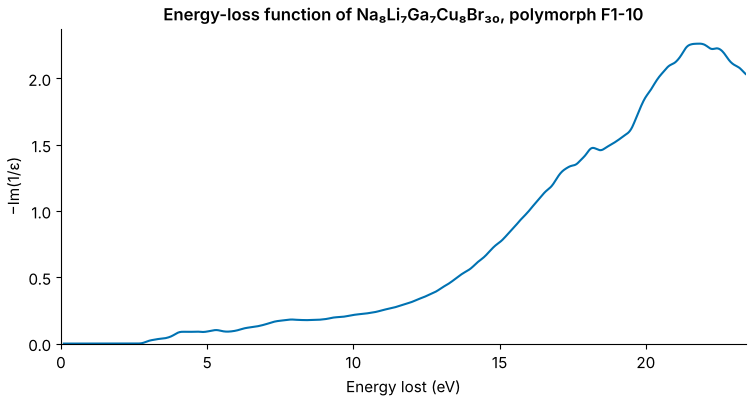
The loss function of the mean permittivity, as fast electrons would see it at small angles, moved up by 0.90 eV to HSE06's gap, smoothed by 0.1 eV.

| Peak (eV) | −Im(1/ε) | ε₁ there | ε₂ there |
| --- | --- | --- | --- |
| 21.82 | 2.26 | 0.17 | 0.36 |

A free-standing film of thickness d passes the share |(1 − r²) e^(iδ) / (1 − r² e^(2iδ))|² of the light, with r = (√ε − 1)/(√ε + 1) and δ = 2π √ε d/λ. The table gives it in %, for the mean permittivity.

| Wavelength (nm) | 50 nm | 200 nm | 1000 nm |
| --- | --- | --- | --- |
| 193 | 5.3 | 0.0 | 0.0 |
| 248 | 20.3 | 0.3 | 0.0 |
| 355 | 41.4 | 11.6 | 0.0 |
| 405 | 43.9 | 21.8 | 0.3 |
| 486 | 56.9 | 81.8 | 93.2 |
| 589 | 64.0 | 60.0 | 78.0 |
| 656 | 68.0 | 71.7 | 62.3 |
| 1064 | 83.6 | 79.0 | 88.7 |
| 1550 | 91.3 | 62.9 | 66.2 |
| 2500 | 96.4 | 70.2 | 66.4 |

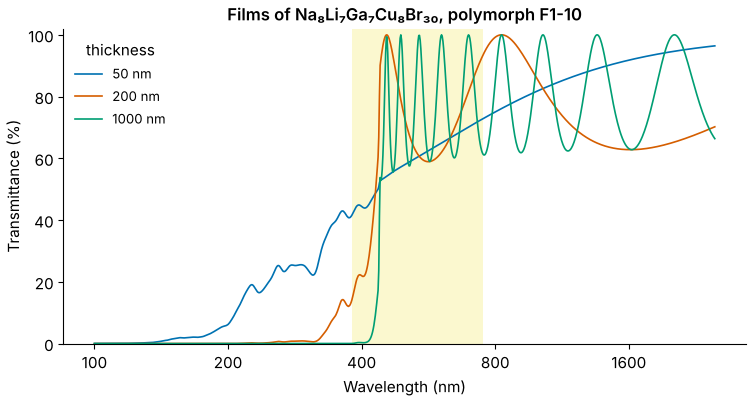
The transmittance of free-standing films of fine grains, with their interference fringes, moved up by 0.90 eV to HSE06's gap. Yellow marks the visible range.

#### Refractive index

Under the gap the principal indices are the roots of the tensor's eigenvalues, and the birefringence is the greatest less the least. The lattice's part, which lowers the index in the infrared, is left out.

| Wavelength (nm) | Least | Middle | Greatest | Mean | Birefringence |
| --- | --- | --- | --- | --- | --- |
| 486 | 2.168 | 2.191 | 2.273 | 2.211 | 0.105 |
| 589 | 2.095 | 2.116 | 2.168 | 2.127 | 0.074 |
| 656 | 2.072 | 2.093 | 2.139 | 2.101 | 0.067 |
| 1064 | 2.023 | 2.042 | 2.078 | 2.047 | 0.055 |
| 1550 | 2.009 | 2.027 | 2.061 | 2.032 | 0.052 |
| 2500 | 2.001 | 2.020 | 2.053 | 2.025 | 0.051 |
| 5000 | 1.998 | 2.016 | 2.049 | 2.021 | 0.051 |

The Abbe number is (n₅₈₉ − 1)/(n₄₈₆ − n₆₅₆) = 1.1265/0.10967 = 10. Infrared phonons and excitons, which are missing, would both lower it.

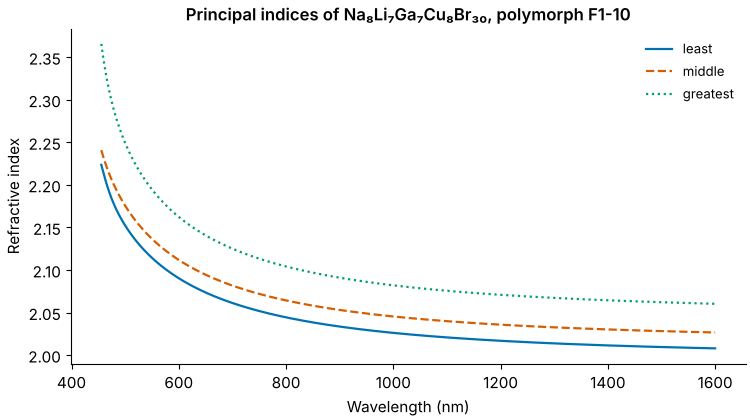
The three principal refractive indices where the crystal doesn't absorb by direct transitions, moved up by 0.90 eV to HSE06's gap. The lattice's part is left out.

Up to 2.12 eV the mean permittivity fits Sellmeier's form n² = 2.7098 + 1.3711 λ²/(λ² − 0.08446), with λ in µm, and misses by 3.5e-04 as a root mean square. From it come the group index, n − λ dn/dλ, and the dispersion of the group velocity, λ³/(2πc²) d²n/dλ². The lattice's part, which turns the dispersion negative in the infrared, is left out.

| Wavelength (nm) | Index | Group index | Dispersion (fs²/mm) |
| --- | --- | --- | --- |
| 589 | 2.127 | 2.401 | 1189 |
| 656 | 2.101 | 2.300 | 894 |
| 1064 | 2.047 | 2.106 | 362 |
| 1550 | 2.032 | 2.058 | 219 |
| 2500 | 2.025 | 2.034 | 127 |

#### Excitons

The gap is indirect, so this is the exciton between the two band edges, and not the one that light makes directly. The band structure's run gave the edges' curvatures along x, y and z, as inverse masses in units of the free electron's: 0.068, 0.268, 0.021 for holes and 0.551, 0.530, 0.430 for electrons. Their means are 0.119 and 0.504, so the reduced mass is μ = 1/(0.119 + 0.504) = 1.606. With the electronic permittivity ε = 4.08, the hydrogen model binds an exciton by 13.606 eV × μ/ε² = 1312 meV, at a radius of 0.529 Å × ε/μ = 1.3 Å. That radius is under 8 Å, the least at which the model is trusted here, so the number only says that the exciton is tightly bound.

#### As a solar absorber

A film of thickness d with a mirror behind it absorbs the share 1 − exp(−2αd) of each energy in the standard spectrum AM1.5G (ASTM G173, 1000 W/m²), which gives its short-circuit current J. Its dark current is taken as the emission of a perfect absorber with its gap of 2.8154 eV, without spin–orbit coupling, at 300 K: J₀ = 2πq (kT)³ (x² + 2x + 2) exp(−x)/(h³c²) = 1.67e-41 mA/cm², with q the electron's charge and x the gap over kT. So a weak edge lowers the current, and isn't allowed to raise the open-circuit voltage, V = kT ln(J/J₀ + 1)/q. The efficiency is the greatest power on the diode's curve, J × V × the fill factor, over the sunlight's. All the sunlight above the gap would give 3.0 mA/cm² and 6.9%, which is Shockley and Queisser's limit. Defects, reflection and transport are left out.

| Thickness (nm) | J (mA/cm²) | Share of the light above the gap (%) | V (V) | Fill factor | Efficiency (%) |
| --- | --- | --- | --- | --- | --- |
| 50 | 1.22 | 41 | 2.433 | 0.942 | 2.8 |
| 100 | 1.83 | 61 | 2.443 | 0.942 | 4.2 |
| 200 | 2.38 | 80 | 2.450 | 0.942 | 5.5 |
| 500 | 2.78 | 93 | 2.454 | 0.942 | 6.4 |
| 1000 | 2.88 | 97 | 2.455 | 0.942 | 6.7 |
| 2000 | 2.92 | 98 | 2.455 | 0.942 | 6.7 |
| 5000 | 2.93 | 98 | 2.455 | 0.942 | 6.8 |

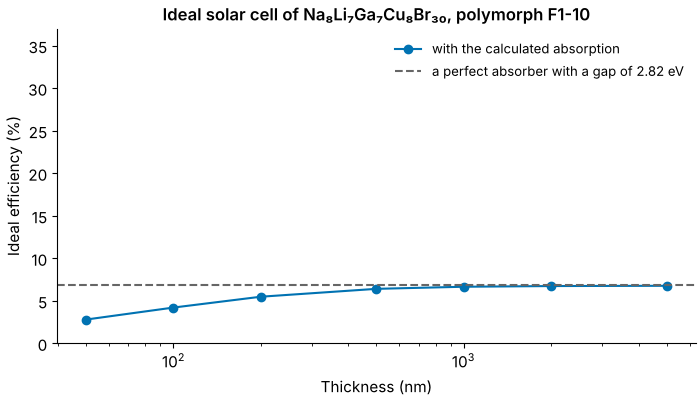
An ideal solar cell's efficiency against the film's thickness, with two passes of the light and a perfect absorber's dark current.

#### Error bars

Each value was found again from the coarser mesh's spectrum, and with the gap raised by its own error bar. Its error bar is the root of the sum of the two changes' squares. That covers the sampling of the Brillouin zone alone. The last column has each value with r²SCAN+rVV10's own gap, and so shows how much it hangs on the functional. Neither covers excitons, local fields or the lattice's motion.

|  | Finer mesh | Coarser mesh | Gap raised by its error bar | ± | With no shift |
| --- | --- | --- | --- | --- | --- |
| Mean electronic permittivity after the shift | 4.081 | 4.058 | 4.074 | 0.024 | 4.556 |
| Least principal permittivity | 3.988 | 3.986 | 3.982 | 0.006 | 4.437 |
| Greatest principal permittivity | 4.192 | 4.188 | 4.185 | 0.008 | 4.704 |
| Mean index at 589 nm | 2.1265 | 2.1193 | 2.1238 | 0.0077 | – |
| Birefringence at 589 nm without local fields | 0.0735 | 0.0756 | 0.0729 | 0.0022 | – |
| Abbe number | 10.3 | 10.4 | 10.5 | 0.2 | – |
| Energy at which absorption first reaches 1 per µm (eV) | 2.835 | 2.835 | 2.838 | 0.003 | 1.949 |
| Absorption 0.5 eV above the least direct gap (1/µm) | 8.53 | 8.85 | 8.56 | 0.32 | 6.11 |
| Absorption 1 eV above the least direct gap (1/µm) | 17.23 | 16.16 | 17.30 | 1.08 | 12.96 |
| Ideal solar efficiency of a 500 nm film (%) | 6.41 | 6.41 | 6.29 | 0.12 | 23.06 |
| Ideal solar efficiency of a 2 µm film (%) | 6.74 | 6.74 | 6.58 | 0.16 | 24.47 |
| Solar limit of a perfect absorber with the same gap (%) | 6.89 | 6.89 | 6.69 | 0.20 | 24.75 |
| Reflectance at 589 nm (%) | 12.98 | 12.88 | 12.94 | 0.11 | 17.41 |

The error bar of HSE06's gaps is the 0.0144 eV between its two meshes, and covers the mesh alone.

#### Limits

The shift rests on HSE06. Another hybrid can give another gap, which the error bars don't cover.

The exciton's radius is too small for the hydrogen model, so its binding is only a rough size.

Local fields differ between the axes, so they can change the birefringence by far more than its error bar here. A self-consistent response to a field includes them, and this spectrum doesn't.

Gaussians at a few k-points give the absorption just above the edge as separate bumps, and what they spill under the least direct gap is cut from ε₂ but kept in ε₁. So the onset and any thin film's efficiency are rough.



Further known sources of error: the limited number of empty bands.

## Carrier masses of Na8Li7Ga7Cu8Br30 (F1-10)

The bands are VASP's, in r²SCAN, with a Hubbard U where the polymorph has one.

The values are those of state F1-10, which stands for the polymorph.

### The bands

The cell, in Å, is the one relaxed in r²SCAN+rVV10, with 60 atoms. Tensors below are in its Cartesian frame, directions in square brackets are the nearest short multiples of its vectors, within 8°, and k-points are fractions of its reciprocal vectors.

```
   10.6742    -0.0319    -0.0654
   -4.6427    11.7031     0.0881
   -1.4919    -6.3452    11.7996
```

The density was found in r²SCAN without spin–orbit coupling, in VASP, with plane waves to 500 eV on a 3×3×3 mesh. rVV10, which serves the forces, is left out. The last run stopped on the change in energy, with the density's residual still at 0.022.

VASP printed these iterations, with the energy, its change and the residuals:

```
       N       E                     dE             d eps       ncg     rms          rms(c)
DAV:   1    -0.687685977267E+03   -0.68769E+03   -0.10524E+01  8952   0.110E+01    0.632E+00
DAV:   2    -0.687579371516E+03    0.10661E+00   -0.21951E+00  9872   0.135E+01    0.394E+00
DAV:   3    -0.687569156384E+03    0.10215E-01   -0.59600E-01 11776   0.578E+00    0.346E+00
DAV:   4    -0.687590561984E+03   -0.21406E-01   -0.27345E-01 14232   0.131E+00    0.486E+00
DAV:   5    -0.687588259517E+03    0.23025E-02   -0.31626E-02 12776   0.712E-01    0.626E+00
DAV:   6    -0.687610803384E+03   -0.22544E-01   -0.11011E-01 13928   0.145E+00    0.399E+00
DAV:   7    -0.687605788228E+03    0.50152E-02   -0.98563E-02 14424   0.161E+00    0.233E+00
DAV:   8    -0.687609807313E+03   -0.40191E-02   -0.24779E-02 12376   0.404E-01    0.360E+00
DAV:   9    -0.687606872701E+03    0.29346E-02   -0.97780E-03 13368   0.411E-01    0.290E+00
DAV:  10    -0.687603770698E+03    0.31020E-02   -0.78139E-03 12592   0.545E-01    0.130E+00
DAV:  11    -0.687603361614E+03    0.40908E-03   -0.22559E-03 12000   0.135E-01    0.806E-01
DAV:  12    -0.687603460266E+03   -0.98652E-04   -0.19924E-04  7096   0.469E-02    0.906E-01
DAV:  13    -0.687603510692E+03   -0.50426E-04   -0.78338E-05  6352   0.680E-02    0.908E-01
DAV:  14    -0.687603232237E+03    0.27845E-03   -0.99029E-04  9664   0.171E-01    0.217E-01
DAV:  15    -0.687603213443E+03    0.18794E-04   -0.35879E-04  7792   0.817E-02    0.224E-01
DAV:  16    -0.687603202433E+03    0.11010E-04   -0.63953E-05  5952   0.318E-02
   1 F= -.68760320E+03 E0= -.68760320E+03  d E =-.132009E-20
```

Transport needs the bands' slopes within a few kT of each edge, which a uniform mesh smooths over where a valley is narrow. So the levels were found on a 6×4×4 mesh. No band bends sharply enough near an edge to need a finer spacing there. The mesh has 52 distinct k-points. 28 valence and 7 conduction bands come within 1.2 eV of the edges, and BoltzTraP2 fitted each by a Fourier series that reaches 105 Å in real space. The density, the levels and the fit took 14698 s on 16 CPUs (AMD EPYC).

These are the levels in eV that VASP returned at those k-points, beginning with the nearest to either edge. V1 is the highest valence level and C1 the lowest conduction level.

| k | V3 | V2 | V1 | C1 | C2 | C3 |
| --- | --- | --- | --- | --- | --- | --- |
| (0, 0.5, 0.5) | 1.4015 | 1.4749 | 1.6021 | 3.4998 | 3.9048 | 4.2606 |
| (0.333, 0.5, 0.25) | 1.3856 | 1.4498 | 1.6107 | 3.5608 | 3.8994 | 4.2764 |
| (0.5, 0.5, 0) | 1.3866 | 1.4375 | 1.6084 | 3.5634 | 3.9313 | 4.2784 |
| (0.333, 0.5, 0.5) | 1.4049 | 1.4494 | 1.6083 | 3.6060 | 3.8268 | 4.3083 |
| (0.5, 0.5, 0.25) | 1.3976 | 1.4417 | 1.6078 | 3.5976 | 3.8700 | 4.2933 |
| (0.5, 0.5, 0.5) | 1.4109 | 1.4456 | 1.6063 | 3.6381 | 3.8149 | 4.3248 |
| (0.333, 0.5, 0) | 1.3810 | 1.4468 | 1.6062 | 3.5652 | 3.8946 | 4.2663 |
| (0.167, 0.5, 0.5) | 1.3975 | 1.4675 | 1.6056 | 3.5366 | 3.8705 | 4.2725 |
| (0.167, 0.5, 0.25) | 1.3920 | 1.4650 | 1.6044 | 3.5241 | 3.8997 | 4.2452 |
| (0.333, 0.5, −0.25) | 1.3982 | 1.4475 | 1.6039 | 3.6181 | 3.8079 | 4.2852 |
| (0.167, 0.5, −0.25) | 1.4086 | 1.4608 | 1.5974 | 3.5826 | 3.8017 | 4.2580 |
| (0.167, 0.5, 0) | 1.4002 | 1.4595 | 1.5963 | 3.5709 | 3.8292 | 4.2440 |
| (0, 0.5, 0.25) | 1.4057 | 1.4715 | 1.5959 | 3.5250 | 3.8654 | 4.2329 |
| (0.167, −0.25, 0.25) | 1.4035 | 1.4507 | 1.5951 | 3.5925 | 3.8620 | 4.2594 |
| (0.167, −0.25, 0) | 1.3898 | 1.4391 | 1.5939 | 3.5904 | 3.8746 | 4.2382 |
| (0.333, −0.25, 0) | 1.3860 | 1.4357 | 1.5924 | 3.5858 | 3.9105 | 4.2470 |
| (0.333, −0.25, −0.25) | 1.3895 | 1.4335 | 1.5908 | 3.5965 | 3.8596 | 4.2307 |
| (0.167, −0.25, 0.5) | 1.4206 | 1.4549 | 1.5905 | 3.6152 | 3.8037 | 4.2545 |
| (0.333, 0.25, 0.5) | 1.4063 | 1.4428 | 1.5905 | 3.5504 | 3.8608 | 4.1866 |
| (0, 0.25, −0.25) | 1.3999 | 1.4556 | 1.5899 | 3.5546 | 3.8757 | 4.2124 |
| (0.333, −0.25, 0.25) | 1.4177 | 1.4402 | 1.5895 | 3.6258 | 3.8497 | 4.2711 |
| (0.167, −0.25, −0.25) | 1.4138 | 1.4374 | 1.5893 | 3.6269 | 3.7929 | 4.2417 |
| (0.167, 0.25, 0.5) | 1.4143 | 1.4531 | 1.5862 | 3.5217 | 3.8863 | 4.1783 |
| (0, 0.5, 0) | 1.4106 | 1.4677 | 1.5890 | 3.5727 | 3.8018 | 4.2335 |
| (0.333, −0.25, 0.5) | 1.4228 | 1.4366 | 1.5883 | 3.6353 | 3.8108 | 4.2404 |
| (0.5, 0.25, 0.25) | 1.3915 | 1.4375 | 1.5882 | 3.5622 | 3.8884 | 4.2145 |
| (0.5, 0.25, 0.5) | 1.4093 | 1.4379 | 1.5880 | 3.5983 | 3.8372 | 4.2154 |
| (0, 0.25, 0.5) | 1.4141 | 1.4626 | 1.5875 | 3.5466 | 3.8559 | 4.2228 |
| (0.333, 0.25, 0.25) | 1.3998 | 1.4456 | 1.5868 | 3.5395 | 3.8810 | 4.2022 |
| (0.333, 0.25, −0.25) | 1.4100 | 1.4396 | 1.5865 | 3.5962 | 3.8184 | 4.2140 |
| (0.167, 0.25, −0.25) | 1.4072 | 1.4516 | 1.5857 | 3.5581 | 3.8570 | 4.1841 |
| (0, 0.25, 0) | 1.4078 | 1.4470 | 1.5851 | 3.5964 | 3.8260 | 4.2130 |
| (0.5, 0.25, 0) | 1.3971 | 1.4399 | 1.5846 | 3.5830 | 3.8870 | 4.2408 |
| (0.5, 0.25, −0.25) | 1.4146 | 1.4410 | 1.5834 | 3.6252 | 3.8261 | 4.2506 |
| (0, 0.25, 0.25) | 1.4228 | 1.4516 | 1.5832 | 3.5959 | 3.7945 | 4.2249 |
| (0.167, 0.25, 0.25) | 1.4208 | 1.4482 | 1.5825 | 3.5462 | 3.8520 | 4.2007 |
| (0.333, 0.25, 0) | 1.4044 | 1.4433 | 1.5825 | 3.5898 | 3.8305 | 4.2222 |
| (0.167, 0.25, 0) | 1.4183 | 1.4451 | 1.5805 | 3.5991 | 3.8043 | 4.2051 |
| (0, 0, 0) | 1.3992 | 1.4336 | 1.5788 | 3.6117 | 3.8453 | 4.2163 |
| (0.167, 0, 0) | 1.4055 | 1.4325 | 1.5746 | 3.6158 | 3.8481 | 4.2045 |
| (0, 0, 0.25) | 1.4090 | 1.4488 | 1.5738 | 3.6208 | 3.8058 | 4.2192 |
| (0.167, 0, −0.25) | 1.4017 | 1.4346 | 1.5724 | 3.5920 | 3.8481 | 4.1915 |
| (0.5, 0, 0.5) | 1.4097 | 1.4283 | 1.5710 | 3.5664 | 3.8466 | 4.1451 |
| (0, 0, 0.5) | 1.4129 | 1.4672 | 1.5703 | 3.6118 | 3.7936 | 4.2074 |
| (0.333, 0, −0.25) | 1.4006 | 1.4333 | 1.5703 | 3.5818 | 3.8603 | 4.1707 |
| (0.5, 0, 0.25) | 1.4082 | 1.4303 | 1.5698 | 3.5868 | 3.8470 | 4.1773 |
| (0.167, 0, 0.25) | 1.4198 | 1.4493 | 1.5688 | 3.6348 | 3.8009 | 4.2058 |
| (0.333, 0, 0) | 1.4123 | 1.4331 | 1.5680 | 3.6182 | 3.8417 | 4.1988 |
| (0.167, 0, 0.5) | 1.4168 | 1.4506 | 1.5675 | 3.5945 | 3.8227 | 4.1814 |
| (0.333, 0, 0.5) | 1.4136 | 1.4341 | 1.5674 | 3.5742 | 3.8472 | 4.1510 |
| (0.5, 0, 0) | 1.4102 | 1.4308 | 1.5674 | 3.6143 | 3.8370 | 4.2016 |
| (0.333, 0, 0.25) | 1.4193 | 1.4387 | 1.5655 | 3.6106 | 3.8305 | 4.1851 |

BoltzTraP2 returned 1.6109 eV for the valence band's top and 3.4999 eV for the conduction band's bottom. Their difference is a gap of 1.889 eV, against 1.913 eV in the run that relaxed the cell, which had rVV10 and other settings. A semilocal gap is too narrow, and a hybrid functional widens it by mixing in exact exchange. In separate runs in our DFT code, the dielectric-dependent hybrid of r²SCAN made this state's gap 1.592 eV wider than r²SCAN did, so for transport the two sides were moved that much further apart. That matters only for carriers that heat excites across it, and leaves the masses as they are.

A series can swing between its points, so 40 further k-points beside the edges were calculated and kept out of the fit:

| k | V1 calculated | V1 fitted | C1 calculated | C1 fitted |
| --- | --- | --- | --- | --- |
| (−0.012, −0.493, 0.232) | 1.5950 | 1.5951 | 3.5307 | 3.5313 |
| (0.045, 0.461, 0.237) | 1.5955 | 1.5954 | 3.5232 | 3.5234 |
| (−0.031, 0.476, 0.298) | 1.5967 | 1.5967 | 3.5254 | 3.5258 |
| (0.106, 0.398, 0.338) | 1.5974 | 1.5972 | 3.5068 | 3.5061 |
| (−0.012, −0.493, 0.482) | 1.6020 | 1.6020 | 3.5002 | 3.5002 |
| (0.045, 0.461, 0.487) | 1.6018 | 1.6018 | 3.5007 | 3.5005 |
| (−0.031, 0.476, −0.452) | 1.6023 | 1.6023 | 3.5024 | 3.5022 |
| (0.106, 0.398, −0.412) | 1.5989 | 1.5990 | 3.5152 | 3.5152 |
| (0.155, 0.257, 0.482) | 1.5867 | 1.5867 | 3.5194 | 3.5193 |
| (0.212, 0.211, 0.487) | 1.5822 | 1.5822 | 3.5293 | 3.5294 |
| (0.136, 0.226, −0.452) | 1.5835 | 1.5837 | 3.5288 | 3.5286 |
| (0.273, 0.148, −0.412) | 1.5774 | 1.5773 | 3.5519 | 3.5515 |
| (0.155, −0.493, 0.232) | 1.6035 | 1.6034 | 3.5248 | 3.5250 |
| (0.212, 0.461, 0.237) | 1.6044 | 1.6045 | 3.5264 | 3.5264 |
| (0.136, 0.476, 0.298) | 1.6028 | 1.6027 | 3.5136 | 3.5132 |
| (0.273, 0.398, 0.338) | 1.6043 | 1.6044 | 3.5316 | 3.5315 |
| (0.155, −0.493, 0.482) | 1.6056 | 1.6056 | 3.5315 | 3.5313 |
| (0.212, 0.461, 0.487) | 1.6064 | 1.6064 | 3.5427 | 3.5428 |
| (0.136, 0.476, −0.452) | 1.6032 | 1.6033 | 3.5262 | 3.5264 |
| (0.273, 0.398, −0.412) | 1.6024 | 1.6024 | 3.5709 | 3.5719 |
| (0.321, −0.493, −0.018) | 1.6057 | 1.6057 | 3.5688 | 3.5691 |
| (0.378, 0.461, −0.013) | 1.6051 | 1.6052 | 3.5665 | 3.5665 |
| (0.302, 0.476, 0.048) | 1.6046 | 1.6047 | 3.5571 | 3.5571 |
| (0.439, 0.398, 0.088) | 1.6030 | 1.6031 | 3.5572 | 3.5568 |
| (0.321, −0.493, 0.232) | 1.6105 | 1.6106 | 3.5577 | 3.5576 |
| (0.378, 0.461, 0.237) | 1.6093 | 1.6094 | 3.5610 | 3.5610 |
| (0.302, 0.476, 0.298) | 1.6100 | 1.6100 | 3.5523 | 3.5523 |
| (0.439, 0.398, 0.338) | 1.6054 | 1.6054 | 3.5802 | 3.5803 |
| (0.321, −0.493, 0.482) | 1.6088 | 1.6087 | 3.6004 | 3.6004 |
| (0.378, 0.461, 0.487) | 1.6076 | 1.6076 | 3.6082 | 3.6084 |
| (0.302, 0.476, −0.452) | 1.6069 | 1.6069 | 3.5960 | 3.5964 |
| (0.439, 0.398, −0.412) | 1.6016 | 1.6016 | 3.6266 | 3.6264 |
| (0.488, −0.493, −0.018) | 1.6084 | 1.6084 | 3.5637 | 3.5637 |
| (−0.455, 0.461, −0.013) | 1.6082 | 1.6081 | 3.5643 | 3.5641 |
| (0.469, 0.476, 0.048) | 1.6082 | 1.6081 | 3.5624 | 3.5622 |
| (−0.394, 0.398, 0.088) | 1.6056 | 1.6054 | 3.5733 | 3.5732 |
| (0.488, −0.493, 0.232) | 1.6081 | 1.6081 | 3.5927 | 3.5925 |
| (−0.455, 0.461, 0.237) | 1.6072 | 1.6071 | 3.5962 | 3.5968 |
| (0.469, 0.476, 0.298) | 1.6084 | 1.6084 | 3.5971 | 3.5970 |
| (−0.394, 0.398, 0.338) | 1.6039 | 1.6037 | 3.6210 | 3.6222 |

Over all the bands, weighted by how near each level is to its edge, the root mean square miss is 0.6 meV. The series doesn't overshoot the calculated edges.

### Valleys and band edges

A valley is a minimum of a band's distance from the gap. Minima with a barrier of under 15 meV between them count as one valley, which is placed at a point of symmetry if it holds one, and its depth is that of its lowest point. These lie within 0.3 eV of their edge. Copies are those that symmetry makes, less any that are joined in that way, and more copies or bands hold more carriers at the same energy.

| Carriers | k | Depth (eV) | Copies | Bands |
| --- | --- | --- | --- | --- |
| holes | (0.5, 0.5, 0) | 0.000 | 1 | 1 |
| holes | (0, 0.5, 0.5) | 0.136 | 1 | 1 |
| holes | (0, 0, 0.5) | 0.184 | 1 | 1 |
| holes | (0.5, 0, 0) | 0.261 | 1 | 1 |
| electrons | (0, 0.5, 0.5) | 0.000 | 1 | 1 |
| electrons | (0, 0, 0.5) | 0.282 | 1 | 1 |

The highest valence band is 0.05 eV wide among the calculated points, and the lowest conduction band 0.14 eV.

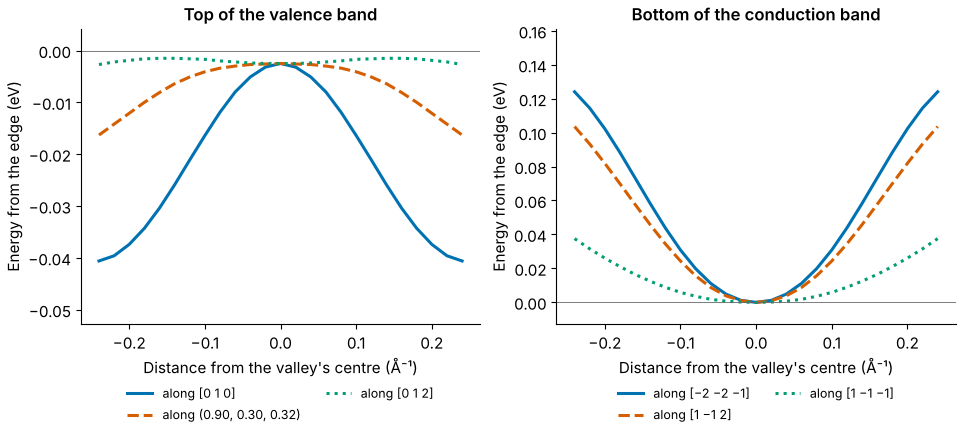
The interpolated bands of Na8Li7Ga7Cu8Br30 (F1-10) near each edge, in r²SCAN, along the three principal axes of that side's conductivity. Thick lines are the band at the edge, and thin ones any of the next three that come into view. The two panels have their own scales.

The band at the holes' edge, in eV from that edge, through k = (0.5, 0.5, 0):

| Distance (Å⁻¹) | Along [0 1 0] | Along (0.90, 0.30, 0.32) | Along [0 1 2] |
| --- | --- | --- | --- |
| −0.24 | −0.0406 | −0.0163 | −0.0027 |
| −0.22 | −0.0396 | −0.0142 | −0.0022 |
| −0.20 | −0.0374 | −0.0121 | −0.0019 |
| −0.18 | −0.0343 | −0.0100 | −0.0016 |
| −0.16 | −0.0304 | −0.0081 | −0.0015 |
| −0.14 | −0.0259 | −0.0064 | −0.0015 |
| −0.12 | −0.0211 | −0.0051 | −0.0016 |
| −0.10 | −0.0164 | −0.0041 | −0.0017 |
| −0.08 | −0.0119 | −0.0034 | −0.0020 |
| −0.06 | −0.0080 | −0.0030 | −0.0022 |
| −0.04 | −0.0051 | −0.0027 | −0.0024 |
| −0.02 | −0.0032 | −0.0026 | −0.0025 |
| 0.00 | −0.0025 | −0.0025 | −0.0025 |
| 0.02 | −0.0032 | −0.0026 | −0.0025 |
| 0.04 | −0.0051 | −0.0027 | −0.0024 |
| 0.06 | −0.0080 | −0.0030 | −0.0022 |
| 0.08 | −0.0119 | −0.0034 | −0.0020 |
| 0.10 | −0.0164 | −0.0041 | −0.0017 |
| 0.12 | −0.0211 | −0.0051 | −0.0016 |
| 0.14 | −0.0259 | −0.0064 | −0.0015 |
| 0.16 | −0.0304 | −0.0081 | −0.0015 |
| 0.18 | −0.0343 | −0.0100 | −0.0016 |
| 0.20 | −0.0374 | −0.0121 | −0.0019 |
| 0.22 | −0.0396 | −0.0142 | −0.0022 |
| 0.24 | −0.0406 | −0.0163 | −0.0027 |

Its rise is its mean move away from the gap at ±0.04 Å⁻¹, and a parabola has m/mₑ = 3.81 eV Å² × k² over that rise. These masses are the fitted series' at this one point, and the next section's average over all the warm carriers.

| Along | Rise (meV) | Mass (mₑ) |
| --- | --- | --- |
| [0 1 0] | 2.60 | 2.3 |
| (0.90, 0.30, 0.32) | 0.20 | flat |
| [0 1 2] | −0.10 | flat |

The band at the electrons' edge, in eV from that edge, through k = (0, 0.5, 0.5):

| Distance (Å⁻¹) | Along [−2 −2 −1] | Along [1 −1 2] | Along [1 −1 −1] |
| --- | --- | --- | --- |
| −0.24 | 0.1241 | 0.1036 | 0.0375 |
| −0.22 | 0.1145 | 0.0933 | 0.0315 |
| −0.20 | 0.1023 | 0.0819 | 0.0260 |
| −0.18 | 0.0883 | 0.0699 | 0.0210 |
| −0.16 | 0.0733 | 0.0577 | 0.0164 |
| −0.14 | 0.0582 | 0.0457 | 0.0124 |
| −0.12 | 0.0438 | 0.0344 | 0.0088 |
| −0.10 | 0.0308 | 0.0243 | 0.0058 |
| −0.08 | 0.0198 | 0.0156 | 0.0035 |
| −0.06 | 0.0111 | 0.0087 | 0.0017 |
| −0.04 | 0.0048 | 0.0038 | 0.0006 |
| −0.02 | 0.0011 | 0.0009 | 0.0001 |
| 0.00 | −0.0001 | −0.0001 | −0.0001 |
| 0.02 | 0.0011 | 0.0009 | 0.0001 |
| 0.04 | 0.0048 | 0.0038 | 0.0006 |
| 0.06 | 0.0111 | 0.0087 | 0.0017 |
| 0.08 | 0.0198 | 0.0156 | 0.0035 |
| 0.10 | 0.0308 | 0.0243 | 0.0058 |
| 0.12 | 0.0438 | 0.0344 | 0.0088 |
| 0.14 | 0.0582 | 0.0457 | 0.0124 |
| 0.16 | 0.0733 | 0.0577 | 0.0164 |
| 0.18 | 0.0883 | 0.0699 | 0.0210 |
| 0.20 | 0.1023 | 0.0819 | 0.0260 |
| 0.22 | 0.1145 | 0.0933 | 0.0315 |
| 0.24 | 0.1241 | 0.1036 | 0.0375 |

Its rises and masses are found in the same way.

| Along | Rise (meV) | Mass (mₑ) |
| --- | --- | --- |
| [−2 −2 −1] | 4.90 | 1.2 |
| [1 −1 2] | 3.90 | 1.6 |
| [1 −1 −1] | 0.70 | 8.7 |

### Effective masses

The mass that counts for conduction averages over every valley and band that the carriers occupy. With one time τ between collisions, σ = ne²τ/m, so the calculated σ/τ and n give the tensor 1/m without any knowledge of τ.

For holes at 300 K, BoltzTraP2 returned these densities and conductivities, with σ/τ in 10¹⁶ S/(m s):

| Fermi level into the band (eV) | Holes per cm³ | xx | xy | xz | yy | yz | zz |
| --- | --- | --- | --- | --- | --- | --- | --- |
| −0.280 | 1.20×10¹⁶ | 0.0007 | −0.0011 | 0.0000 | 0.0034 | 0.0001 | 0.0002 |
| −0.260 | 2.60×10¹⁶ | 0.0015 | −0.0023 | 0.0001 | 0.0073 | 0.0002 | 0.0004 |
| −0.240 | 5.64×10¹⁶ | 0.0031 | −0.0049 | 0.0001 | 0.0158 | 0.0004 | 0.0008 |
| −0.220 | 1.22×10¹⁷ | 0.0068 | −0.0107 | 0.0003 | 0.0343 | 0.0008 | 0.0018 |
| −0.200 | 2.65×10¹⁷ | 0.0148 | −0.0232 | 0.0006 | 0.0743 | 0.0017 | 0.0039 |
| −0.180 | 5.75×10¹⁷ | 0.0320 | −0.0503 | 0.0013 | 0.1610 | 0.0037 | 0.0086 |
| −0.160 | 1.24×10¹⁸ | 0.0693 | −0.1089 | 0.0028 | 0.3487 | 0.0079 | 0.0185 |
| −0.140 | 2.69×10¹⁸ | 0.1499 | −0.2354 | 0.0061 | 0.7541 | 0.0171 | 0.0401 |
| −0.120 | 5.82×10¹⁸ | 0.3232 | −0.5079 | 0.0131 | 1.6264 | 0.0369 | 0.0863 |
| −0.100 | 1.25×10¹⁹ | 0.6928 | −1.0895 | 0.0281 | 3.4874 | 0.0791 | 0.1849 |
| −0.080 | 2.69×10¹⁹ | 1.4663 | −2.3093 | 0.0594 | 7.3857 | 0.1673 | 0.3906 |
| −0.060 | 5.66×10¹⁹ | 3.0221 | −4.7743 | 0.1217 | 15.2411 | 0.3440 | 0.8020 |

Between those rows, the 1.0×10¹⁷ holes per cm³ of a net doping of 10¹⁷ have this σ/τ, in the same unit:

```
    0.005572    -0.008751     0.000227
   -0.008751     0.028036     0.000637
    0.000227     0.000637     0.001490
```

Dividing by ne²/mₑ = 0.2818, also in that unit, gives 1/m in 1/mₑ:

```
    0.01977    -0.03106     0.00080
   -0.03106     0.09949     0.00226
    0.00080     0.00226     0.00529
```

Its principal masses are 9.1 along [0 1 0], over 30 along (0.90, 0.30, 0.32) and over 30 along [0 1 2]. The conductivity mass of grains side by side is their harmonic mean, 24.1 mₑ. The Fermi level lies 0.225 eV from the edge, inside the gap, where one parabolic band of free electrons would hold 4.13×10¹⁵ per cm³. The density-of-states mass is therefore (1.00×10¹⁷/4.13×10¹⁵)^(2/3) = 8.37 mₑ.

With four different tenths of the k-points left out of the fit, though never the two at the edges, the conductivity mass is 24.14, 24.28, 24.22 and 24.24. Its largest change, 0.20 mₑ, is taken as the error from the sampling.

For electrons at 300 K, BoltzTraP2 returned these densities and conductivities, with σ/τ in 10¹⁶ S/(m s):

| Fermi level into the band (eV) | Electrons per cm³ | xx | xy | xz | yy | yz | zz |
| --- | --- | --- | --- | --- | --- | --- | --- |
| −0.240 | 1.05×10¹⁶ | 0.0070 | 0.0027 | 0.0040 | 0.0123 | 0.0008 | 0.0093 |
| −0.220 | 2.27×10¹⁶ | 0.0152 | 0.0058 | 0.0088 | 0.0267 | 0.0017 | 0.0202 |
| −0.200 | 4.93×10¹⁶ | 0.0329 | 0.0126 | 0.0190 | 0.0579 | 0.0038 | 0.0438 |
| −0.180 | 1.07×10¹⁷ | 0.0714 | 0.0274 | 0.0411 | 0.1254 | 0.0081 | 0.0949 |
| −0.160 | 2.31×10¹⁷ | 0.1547 | 0.0593 | 0.0891 | 0.2717 | 0.0176 | 0.2056 |
| −0.140 | 5.01×10¹⁷ | 0.3349 | 0.1285 | 0.1929 | 0.5883 | 0.0382 | 0.4451 |
| −0.120 | 1.08×10¹⁸ | 0.7239 | 0.2778 | 0.4172 | 1.2721 | 0.0829 | 0.9628 |
| −0.100 | 2.34×10¹⁸ | 1.5597 | 0.5988 | 0.8994 | 2.7432 | 0.1801 | 2.0773 |
| −0.080 | 5.04×10¹⁸ | 3.3380 | 1.2828 | 1.9270 | 5.8803 | 0.3920 | 4.4584 |
| −0.060 | 1.08×10¹⁹ | 7.0432 | 2.7124 | 4.0757 | 12.4501 | 0.8559 | 9.4638 |
| −0.040 | 2.26×10¹⁹ | 14.4463 | 5.5877 | 8.4002 | 25.7151 | 1.8779 | 19.6483 |
| −0.020 | 4.60×10¹⁹ | 28.1201 | 10.9759 | 16.5020 | 50.7288 | 4.1266 | 39.1399 |
| 0.000 | 8.94×10¹⁹ | 50.2615 | 19.9771 | 29.9583 | 92.8079 | 8.9258 | 72.7908 |

Between those rows, the 1.0×10¹⁷ electrons per cm³ of a net doping of 10¹⁷ have this σ/τ, in the same unit:

```
    0.066865     0.025652     0.038520
    0.025652     0.117442     0.007615
    0.038520     0.007615     0.088843
```

Dividing by ne²/mₑ = 0.2818, also in that unit, gives 1/m in 1/mₑ:

```
    0.23728     0.09103     0.13669
    0.09103     0.41677     0.02702
    0.13669     0.02702     0.31528
```

Its principal masses are 2.0 along [2 2 1], 2.9 along [1 −1 2] and 8.2 along [1 −1 −1]. The conductivity mass of grains side by side is their harmonic mean, 3.09 mₑ. The Fermi level lies 0.182 eV from the edge, inside the gap, where one parabolic band of free electrons would hold 2.22×10¹⁶ per cm³. The density-of-states mass is therefore (1.00×10¹⁷/2.22×10¹⁶)^(2/3) = 2.72 mₑ.

With four different tenths of the k-points left out of the fit, though never the two at the edges, the conductivity mass is 3.201, 3.099, 3.107 and 3.082. Its largest change, 0.11 mₑ, is taken as the error from the sampling. BoltzTraP2's four fits and sums, for both carriers, took 22 s on 4 CPUs (AMD EPYC).

Hotter carriers reach further from the edge, where a band is no longer a parabola and other valleys begin:

| Carriers | T (K) | Lightest | Middle | Heaviest | Conductivity mass | Density-of-states mass |
| --- | --- | --- | --- | --- | --- | --- |
| holes | 300 | 9.07 | over 30 | over 30 | 24.1 | 8.37 |
| holes | 600 | 18.6 | over 30 | over 30 | over 30 | 5.73 |
| holes | 900 | over 30 | over 30 | over 30 | over 30 | 4.75 |
| electrons | 300 | 2.01 | 2.87 | 8.16 | 3.09 | 2.72 |
| electrons | 600 | 3.69 | 5.93 | 15.7 | 5.96 | 2.73 |
| electrons | 900 | 5.48 | 9.30 | 24.1 | 9.05 | 2.48 |

### The undoped crystal

A band holds carriers as N = 2(m kT/2πħ²)^(3/2) levels at its edge would, with m the density-of-states mass above. Heat then excites nᵢ = √(N_c N_v) exp(−E_g/2kT) of each kind. The gap is 1.889 + 1.592 = 3.481 eV, with the correction from the dielectric-dependent hybrid of r²SCAN, and is kept at its value for atoms at rest. Hybrids differ in how much exact exchange they mix in, and so in the gap. In the calculation of this polymorph's optics, HSE06 widens it by 2.815 − 1.912 = 0.903 eV. That would multiply nᵢ at 300 K by exp((1.592 − 0.903) eV/2kT), which is about 6.1×10⁵, and shows how uncertain nᵢ is.

| T (K) | N_c (per cm³) | N_v (per cm³) | E_g/2kT | nᵢ (per cm³) | Fermi level above the valence top (eV) |
| --- | --- | --- | --- | --- | --- |
| 300 | 1.13×10²⁰ | 6.07×10²⁰ | 67.32 | 1.51×10⁻⁹ | 1.762 |
| 600 | 3.20×10²⁰ | 9.74×10²⁰ | 33.66 | 1.34×10⁶ | 1.769 |
| 900 | 5.09×10²⁰ | 1.35×10²¹ | 22.44 | 1.49×10¹¹ | 1.778 |

### Limits

A mass's error bar is its largest change when a tenth of the k-points is left out of the fit. That covers the sampling alone, and not the functional or the model. Spin–orbit coupling is left out of F1-10, though heavy elements make up much of a band edge in the run that relaxed the cell, so that side's mass is uncertain. No Boltzmann mobility is given for holes. The holes' conductivity mass is over 3 electron masses, so they would go only about an atomic spacing between collisions, and band transport doesn't describe them. No Boltzmann mobility is given for electrons. The electrons' conductivity mass is over 3 electron masses, so they would go only about an atomic spacing between collisions, and band transport doesn't describe them. Whether the crystal can be doped is a question for its defects.

## Thermoelectric transport in Na8Li7Ga7Cu8Br30 (F1-10)

The bands are VASP's, in r²SCAN, with a Hubbard U where the polymorph has one.

The values are those of state F1-10, which stands for the polymorph. The bands, and any rates of scattering, are those of the calculation of the carriers.

### From the bands alone

The Seebeck coefficient S is the mean entropy that a carrier takes with it, over its charge. It depends on how the time between collisions changes with energy, and not on its size, so with few carriers, all of one kind, the bands nearly settle it. Rigid bands are filled to each doping. Two simple models show how much it hangs on the scattering: one time for all carriers, and a rate in proportion to the density of states, as sound waves give. σ/τ is the conductivity for each second of that one time. A mean S is tr(σS)/tr σ, in which each direction counts by its conductivity, so off-diagonal terms can put it outside the three entries shown. The second model's rate can turn the sign of S, which is that model's doing and no prediction. Where heat excites about as many carriers as the doping gives, electrons and holes cancel in S, which then hangs on the gap and on the ratio of their times.

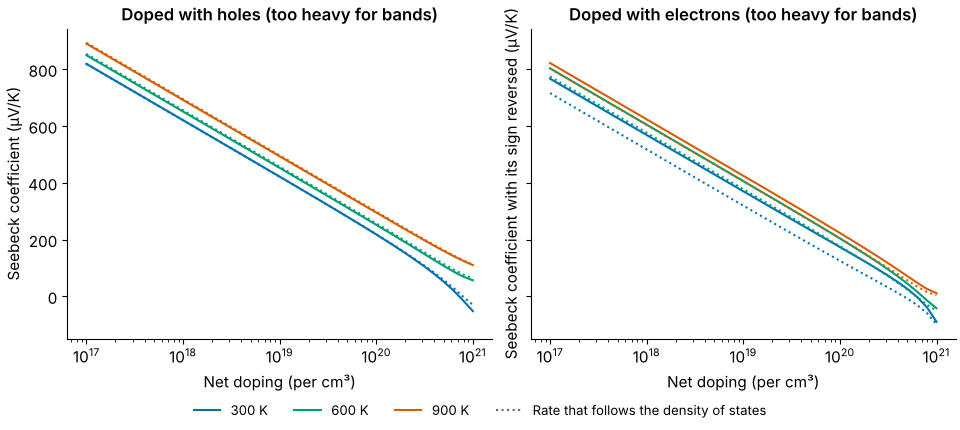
The Seebeck coefficient of Na8Li7Ga7Cu8Br30 (F1-10) from its bands alone, for grains side by side. Solid lines give every carrier the same time between collisions, and dotted ones a rate of scattering in proportion to the density of states. Where the carriers are too heavy for bands, the values are only formal.

With holes, which are too heavy for band transport, so that these are formal values, BoltzTraP2's sums give the following, with S in μV/K:

| T (K) | Net doping per cm³ | Fermi level into the band (eV) | S xx | S yy | S zz | Mean S | Mean S in the second model | σ/τ (S/(m s)) |
| --- | --- | --- | --- | --- | --- | --- | --- | --- |
| 300 | 10¹⁷ | −0.225 | +819 | +817 | +819 | +819 | +819 | 1.17×10¹⁴ |
| 300 | 3×10¹⁷ | −0.197 | +724 | +722 | +724 | +725 | +724 | 3.51×10¹⁴ |
| 300 | 10¹⁸ | −0.166 | +620 | +618 | +620 | +621 | +620 | 1.17×10¹⁵ |
| 300 | 3×10¹⁸ | −0.137 | +525 | +523 | +525 | +526 | +526 | 3.50×10¹⁵ |
| 300 | 10¹⁹ | −0.106 | +421 | +419 | +421 | +422 | +422 | 1.16×10¹⁶ |
| 300 | 3×10¹⁹ | −0.077 | +326 | +323 | +326 | +326 | +326 | 3.43×10¹⁶ |
| 300 | 10²⁰ | −0.044 | +219 | +215 | +219 | +218 | +219 | 1.08×10¹⁷ |
| 300 | 3×10²⁰ | −0.011 | +116 | +108 | +118 | +111 | +114 | 2.74×10¹⁷ |
| 300 | 10²¹ | +0.050 | +38 | −59 | +51 | −52 | −30 | 3.36×10¹⁷ |
| 600 | 10¹⁷ | −0.475 | +904 | +845 | +928 | +850 | +854 | 5.91×10¹³ |
| 600 | 3×10¹⁷ | −0.418 | +809 | +750 | +834 | +755 | +760 | 1.77×10¹⁴ |
| 600 | 10¹⁸ | −0.356 | +705 | +646 | +730 | +651 | +656 | 5.90×10¹⁴ |
| 600 | 3×10¹⁸ | −0.299 | +611 | +551 | +635 | +557 | +561 | 1.77×10¹⁵ |
| 600 | 10¹⁹ | −0.236 | +507 | +447 | +532 | +453 | +457 | 5.87×10¹⁵ |
| 600 | 3×10¹⁹ | −0.179 | +413 | +352 | +438 | +358 | +362 | 1.74×10¹⁶ |
| 600 | 10²⁰ | −0.114 | +311 | +246 | +338 | +252 | +257 | 5.54×10¹⁶ |
| 600 | 3×10²⁰ | −0.050 | +224 | +146 | +254 | +154 | +160 | 1.45×10¹⁷ |
| 600 | 10²¹ | +0.043 | +155 | +31 | +191 | +57 | +63 | 2.88×10¹⁷ |
| 900 | 10¹⁷ | −0.738 | +970 | +877 | +983 | +890 | +894 | 3.83×10¹³ |
| 900 | 3×10¹⁷ | −0.652 | +875 | +783 | +889 | +796 | +799 | 1.15×10¹⁴ |
| 900 | 10¹⁸ | −0.559 | +771 | +679 | +785 | +692 | +695 | 3.83×10¹⁴ |
| 900 | 3×10¹⁸ | −0.474 | +677 | +584 | +690 | +597 | +601 | 1.15×10¹⁵ |
| 900 | 10¹⁹ | −0.380 | +573 | +480 | +587 | +494 | +497 | 3.81×10¹⁵ |
| 900 | 3×10¹⁹ | −0.294 | +479 | +385 | +492 | +399 | +402 | 1.13×10¹⁶ |
| 900 | 10²⁰ | −0.199 | +377 | +281 | +390 | +295 | +299 | 3.65×10¹⁶ |
| 900 | 3×10²⁰ | −0.106 | +286 | +184 | +298 | +202 | +205 | 9.98×10¹⁶ |
| 900 | 10²¹ | +0.013 | +194 | +79 | +199 | +110 | +111 | 2.44×10¹⁷ |

With four different tenths of the k-points left out of the fit, the mean S at 300 K and 10¹⁹ holes per cm³ is +421.5, +421.4, +422.5 and +422.0.

With electrons, which are too heavy for band transport, so that these are formal values, BoltzTraP2's sums give the following, with S in μV/K:

| T (K) | Net doping per cm³ | Fermi level into the band (eV) | S xx | S yy | S zz | Mean S | Mean S in the second model | σ/τ (S/(m s)) |
| --- | --- | --- | --- | --- | --- | --- | --- | --- |
| 300 | 10¹⁷ | −0.182 | −746 | −768 | −787 | −767 | −716 | 9.11×10¹⁴ |
| 300 | 3×10¹⁷ | −0.153 | −651 | −674 | −692 | −672 | −622 | 2.73×10¹⁵ |
| 300 | 10¹⁸ | −0.122 | −548 | −570 | −588 | −569 | −518 | 9.09×10¹⁵ |
| 300 | 3×10¹⁸ | −0.094 | −453 | −475 | −494 | −474 | −423 | 2.72×10¹⁶ |
| 300 | 10¹⁹ | −0.062 | −349 | −372 | −390 | −370 | −320 | 8.98×10¹⁶ |
| 300 | 3×10¹⁹ | −0.032 | −255 | −277 | −295 | −276 | −226 | 2.62×10¹⁷ |
| 300 | 10²⁰ | +0.004 | −153 | −174 | −191 | −174 | −125 | 7.92×10¹⁷ |
| 300 | 3×10²⁰ | +0.044 | −59 | −76 | −91 | −78 | −36 | 1.81×10¹⁸ |
| 300 | 10²¹ | +0.120 | +99 | +97 | +84 | +89 | +99 | 1.73×10¹⁸ |
| 600 | 10¹⁷ | −0.417 | −791 | −801 | −814 | −803 | −775 | 4.73×10¹⁴ |
| 600 | 3×10¹⁷ | −0.360 | −696 | −706 | −720 | −709 | −680 | 1.42×10¹⁵ |
| 600 | 10¹⁸ | −0.298 | −592 | −603 | −616 | −605 | −576 | 4.72×10¹⁵ |
| 600 | 3×10¹⁸ | −0.241 | −498 | −508 | −521 | −510 | −482 | 1.41×10¹⁶ |
| 600 | 10¹⁹ | −0.179 | −394 | −404 | −417 | −406 | −378 | 4.68×10¹⁶ |
| 600 | 3×10¹⁹ | −0.121 | −298 | −308 | −322 | −311 | −283 | 1.38×10¹⁷ |
| 600 | 10²⁰ | −0.054 | −192 | −201 | −215 | −204 | −177 | 4.26×10¹⁷ |
| 600 | 3×10²⁰ | +0.015 | −89 | −95 | −110 | −100 | −76 | 1.03×10¹⁸ |
| 600 | 10²¹ | +0.138 | +50 | +71 | +21 | +42 | +50 | 1.20×10¹⁸ |
| 900 | 10¹⁷ | −0.662 | −813 | −815 | −833 | −822 | −803 | 3.12×10¹⁴ |
| 900 | 3×10¹⁷ | −0.577 | −718 | −721 | −739 | −728 | −708 | 9.34×10¹⁴ |
| 900 | 10¹⁸ | −0.483 | −614 | −617 | −635 | −624 | −604 | 3.11×10¹⁵ |
| 900 | 3×10¹⁸ | −0.398 | −519 | −522 | −540 | −529 | −509 | 9.32×10¹⁵ |
| 900 | 10¹⁹ | −0.304 | −415 | −418 | −436 | −425 | −406 | 3.09×10¹⁶ |
| 900 | 3×10¹⁹ | −0.218 | −320 | −323 | −341 | −330 | −310 | 9.11×10¹⁶ |
| 900 | 10²⁰ | −0.120 | −214 | −216 | −235 | −224 | −205 | 2.86×10¹⁷ |
| 900 | 3×10²⁰ | −0.020 | −112 | −111 | −135 | −122 | −105 | 7.14×10¹⁷ |
| 900 | 10²¹ | +0.141 | −1 | +27 | −35 | −11 | −4 | 1.13×10¹⁸ |

With four different tenths of the k-points left out of the fit, the mean S at 300 K and 10¹⁹ electrons per cm³ is −371.2, −369.4, −371.0 and −370.4.

### Limits

The error bar on a Seebeck coefficient from the bands alone is its largest change when a tenth of the k-points is left out of the fit. That covers the sampling alone, and not the functional or the model. Spin–orbit coupling is left out of F1-10, though heavy elements make up much of a band edge in the run that relaxed the cell, so that side's mass is uncertain. No power factor is given for holes. The holes' conductivity mass is over 3 electron masses, so they would go only about an atomic spacing between collisions, and band transport doesn't describe them. No power factor is given for electrons. The electrons' conductivity mass is over 3 electron masses, so they would go only about an atomic spacing between collisions, and band transport doesn't describe them. The holes are so heavy that they may hop, and the Seebeck coefficient of a band then doesn't apply. The electrons are so heavy that they may hop, and the Seebeck coefficient of a band then doesn't apply. The bands are taken as rigid, and as they are at 0 K. Whether the crystal can be doped so far, or survives these temperatures, isn't decided here.
